# Simulated properties of SbWS4F, polymorph S8

The nominal charges in SbWS4F are Sb +3, W +6, S -2 and F -1. A structure search gave the polymorphs and their orderings their names. “The learned potential” is the interatomic potential of that search. Our DFT code, like VASP, is a plane-wave DFT code. These logs supplement a report on the compound, whose other calculations supply the inputs that aren't derived here.

S8, an ordered state, as relaxed in r²SCAN+rVV10 with no U, in fractional coordinates:
P1; a 5.503, b 9.441, c 17.999, α 100.1, β 98.6, γ 90.1
Sb 0.019 0.794 0.536
Sb 0.486 0.474 0.379
Sb 0.125 0.334 0.603
Sb 0.573 0.597 0.714
Sb 0.921 0.217 0.271
Sb 0.478 0.016 0.448
W 0.866 0.895 0.992
W 0.365 0.396 0.992
W 0.866 0.229 0.992
W 0.366 0.729 0.992
W 0.867 0.562 0.992
W 0.367 0.062 0.992
S 0.218 0.018 0.719
S 0.574 0.406 0.606
S 0.460 0.577 0.257
S 0.588 0.968 0.711
S 0.116 0.551 0.702
S 0.373 0.258 0.279
S 0.200 0.234 0.726
S 0.939 0.025 0.354
S 0.990 0.033 0.903
S 0.489 0.866 0.902
S 0.577 0.926 0.082
S 0.078 0.759 0.081
S 0.989 0.365 0.903
S 0.577 0.260 0.082
S 0.879 0.839 0.274
S 0.563 0.784 0.629
S 0.928 0.403 0.381
S 0.499 0.793 0.264
S 0.491 0.199 0.903
S 0.990 0.699 0.903
S 0.078 0.092 0.081
S 0.578 0.593 0.081
S 0.489 0.532 0.903
S 0.077 0.426 0.082
F 0.735 0.757 0.453
F 0.034 0.587 0.528
F 0.218 0.776 0.453
F 0.289 0.047 0.534
F 0.476 0.223 0.455
F 0.769 0.039 0.527
Sb has 3 S/F at 1.94–2.55 Å; W has 6 S at 2.40–2.41 Å; S–S contacts of 2.03–2.12 Å.
By those neighbours, the Sb polyhedra share corners and edges with one another and form isolated groups and chains; the W polyhedra share edges with one another and form sheets. All the bonds between cations and anions together form isolated groups, chains and sheets.

A calculation below may use another cell or other axes, or relax the structure again.

## Charges and bonding of SbWS4F in polymorph S8

It is one ordered structure, in space group P1.

Bader's analysis divides space at the surfaces across which the electron density has no gradient, so that each nucleus has a basin. The basins were found in the density of all electrons, rebuilt from the projector-augmented waves, with the weights of Yu and Trinkle in critic2. The smooth valence density was then added up in them, since a grid can't resolve the cusps at the nuclei.

The cell has 42 atoms, and these vectors in Å, which fix the axes x, y and z and all fractional coordinates: a₁ = (5.5029, -0.0010, -0.0099); a₂ = (-0.0164, 9.4410, 0.0103); a₃ = (-2.6717, -3.1908, 17.5117). The density is that of r²SCAN+rVV10 in VASP at 600 eV, on a 3×2×1 mesh of k-points, and is tabulated on a grid of 80×144×270 points.

```
       N       E                     dE             d eps       ncg     rms          rms(c)
DAV:   1    -0.713080069813E+03   -0.71308E+03   -0.12196E+01  3144   0.179E+01    0.763E+01
DAV:   2    -0.712835043273E+03    0.24503E+00   -0.17263E+00  3376   0.101E+01    0.504E+01
DAV:   3    -0.712876358925E+03   -0.41316E-01   -0.52238E-01  3416   0.105E+01    0.584E+00
DAV:   4    -0.712841819467E+03    0.34539E-01   -0.21113E-01  3360   0.373E+00    0.122E+00
DAV:   5    -0.712840444357E+03    0.13751E-02   -0.62166E-02  3448   0.146E+00    0.774E-01
DAV:   6    -0.712839975867E+03    0.46849E-03   -0.12607E-02  3424   0.640E-01    0.467E-01
DAV:   7    -0.712839861940E+03    0.11393E-03   -0.23308E-03  3456   0.339E-01    0.214E-01
DAV:   8    -0.712839817169E+03    0.44771E-04   -0.80082E-04  3280   0.147E-01    0.707E-02
DAV:   9    -0.712839811169E+03    0.60004E-05   -0.24513E-04  2624   0.107E-01    0.438E-02
DAV:  10    -0.712839811793E+03   -0.62412E-06   -0.82365E-05  2096   0.665E-02
   1 F= -.71283981E+03 E0= -.71283981E+03  d E =-.123795E-17
```

This is critic2's table, with the atoms in order of atomic number. Volumes are in bohr³, each of 0.14818 Å³. The last column has the valence electrons in each basin, and the columns cp, ncp and mult, which label the sites, aren't used. Nor are Pop and Lap, the sums of the whole density and its Laplacian, which the cusps spoil.

```
* Integrated atomic properties
# Integrable properties 1 to 4
# Id   cp   ncp   Name  Z   mult     Volume            Pop             Lap          electrons
  1    1    1      F    9   --   1.01624186E+02  9.77727195E+00 -8.81317905E-02  7.75443927E+00
  2    2    2      F    9   --   1.06170423E+02  9.71134566E+00  2.81981251E+00  7.75857700E+00
  3    3    3      F    9   --   1.05891577E+02  9.70526849E+00 -1.10502603E-01  7.75208436E+00
  4    4    4      F    9   --   1.00246841E+02  9.81598695E+00 -1.16805302E+00  7.75551668E+00
  5    5    5      F    9   --   1.06478014E+02  9.90227795E+00 -3.11230745E-01  7.76033209E+00
  6    6    6      F    9   --   1.07238499E+02  9.67449456E+00 -3.08162373E-01  7.75017354E+00
  7    7    7      S    16  --   1.70666551E+02  1.56831338E+01 -1.21303990E+00  6.04572225E+00
  8    8    8      S    16  --   2.06710629E+02  1.64904566E+01 -1.63779722E+00  6.78057537E+00
  9    9    9      S    16  --   2.02121536E+02  1.63222912E+01  2.53042958E-01  6.32391718E+00
  10   10   10     S    16  --   1.84938751E+02  1.60668942E+01  6.64487611E-01  6.01663063E+00
  11   11   11     S    16  --   1.99387132E+02  1.63980810E+01  3.75580563E+00  6.83184199E+00
  12   12   12     S    16  --   1.99726667E+02  1.69234977E+01 -2.11464590E+00  6.82777093E+00
  13   13   13     S    16  --   2.02335354E+02  1.72363711E+01 -3.41926317E-02  6.32447116E+00
  14   14   14     S    16  --   1.75137317E+02  1.60852310E+01  6.18964204E-02  6.42735558E+00
  15   15   15     S    16  --   1.48995951E+02  1.67866961E+01 -1.29609437E-01  6.70191655E+00
  16   16   16     S    16  --   1.49904158E+02  1.66042568E+01 -8.04643039E-01  6.72244520E+00
  17   17   17     S    16  --   1.50342136E+02  1.70433943E+01 -1.58250182E-02  6.71375068E+00
  18   18   18     S    16  --   1.47809210E+02  1.69517623E+01  1.42632997E-01  6.70138831E+00
  19   19   19     S    16  --   1.55951396E+02  1.65491923E+01 -1.27228053E+00  6.70097335E+00
  20   20   20     S    16  --   1.46454464E+02  1.68267972E+01 -2.55725176E-02  6.72070448E+00
  21   21   21     S    16  --   1.84904394E+02  1.60161213E+01  5.31776029E-02  6.01324914E+00
  22   22   22     S    16  --   1.75264485E+02  1.83334437E+01 -1.99799575E-02  6.42873397E+00
  23   23   23     S    16  --   2.03347321E+02  1.75228947E+01  1.39540073E+00  6.77076669E+00
  24   24   24     S    16  --   1.70085667E+02  1.60594444E+01  2.51734746E-01  6.04149733E+00
  25   25   25     S    16  --   1.41438225E+02  1.66447675E+01 -1.25260614E-01  6.69816780E+00
  26   26   26     S    16  --   1.48975556E+02  1.66211884E+01 -1.54238849E-01  6.72259611E+00
  27   27   27     S    16  --   1.47904673E+02  1.72828963E+01  1.52385618E-01  6.73227361E+00
  28   28   28     S    16  --   1.42088134E+02  1.65501137E+01 -7.15701207E-01  6.69895741E+00
  29   29   29     S    16  --   1.45685118E+02  1.65351967E+01  5.34024542E-01  6.72626965E+00
  30   30   30     S    16  --   1.53781461E+02  1.69202483E+01  2.58629513E+00  6.70429193E+00
  31   31   31     Sb   51  --   1.23685330E+02  4.67298245E+01  1.03798398E+00  1.28753352E+01
  32   32   32     Sb   51  --   1.70825118E+02  4.86467127E+01  4.12270103E-01  1.36627724E+01
  33   33   33     Sb   51  --   1.68500615E+02  1.00512909E+02 -7.19329520E+00  1.36491309E+01
  34   34   34     Sb   51  --   1.75910622E+02  5.06453757E+01  1.27867524E+00  1.37435407E+01
  35   35   35     Sb   51  --   1.77428676E+02  4.79370669E+01  5.43591201E-01  1.37531899E+01
  36   36   36     Sb   51  --   1.23822223E+02  4.85313750E+01  1.92671600E+00  1.28763357E+01
  37   37   37     W    74  --   8.63000450E+01  7.45142477E+01 -1.00521725E+00  1.25907568E+01
  38   38   38     W    74  --   8.62070707E+01  7.63433690E+01 -1.32048986E+00  1.25876554E+01
  39   39   39     W    74  --   8.61523074E+01  7.45042617E+01 -3.05854189E-01  1.25877291E+01
  40   40   40     W    74  --   8.61801913E+01  7.25410166E+01  5.68391621E-01  1.25887864E+01
  41   41   41     W    74  --   8.61131387E+01  7.12905537E+01  1.18822712E+00  1.25873689E+01
  42   42   42     W    74  --   8.62481235E+01  7.33980874E+01  4.47172083E-01  1.25900086E+01
------------------------------------------------------------------------------------------------
  Sum                            6.13897929E+03  1.24463582E+03 -5.14867593E-11  3.60000000E+02
```

critic2 took 10.0 s, reading the grids included, with 16 threads (Intel(R) Xeon(R) Processor @ 2.80GHz).

The basins hold 360.000 of the cell's 360 valence electrons, and fill 909.70 of its 909.70 Å³. An atom's charge is the valence count that the calculation gives it, less the electrons N in its basin. Its radius is that of a sphere of the basin's volume.

| Site | Atoms | Fractional position | Valence | N | Charge (e) | Volume (Å³) | Radius (Å) |
| --- | --- | --- | --- | --- | --- | --- | --- |
| Sb1 | 1 | 0.019 0.794 0.536 | 15 | 12.875 | +2.125 | 18.33 | 1.64 |
| Sb2 | 1 | 0.486 0.474 0.379 | 15 | 13.663 | +1.337 | 25.31 | 1.82 |
| Sb3 | 1 | 0.125 0.334 0.603 | 15 | 13.649 | +1.351 | 24.97 | 1.81 |
| Sb4 | 1 | 0.573 0.597 0.714 | 15 | 13.743 | +1.257 | 26.07 | 1.84 |
| Sb5 | 1 | 0.921 0.217 0.271 | 15 | 13.753 | +1.247 | 26.29 | 1.84 |
| Sb6 | 1 | 0.478 0.016 0.448 | 15 | 12.876 | +2.124 | 18.35 | 1.64 |
| W1 | 1 | 0.866 0.895 0.992 | 14 | 12.591 | +1.409 | 12.79 | 1.45 |
| W2 | 1 | 0.365 0.396 0.992 | 14 | 12.588 | +1.412 | 12.77 | 1.45 |
| W3 | 1 | 0.866 0.229 0.992 | 14 | 12.588 | +1.412 | 12.77 | 1.45 |
| W4 | 1 | 0.366 0.729 0.992 | 14 | 12.589 | +1.411 | 12.77 | 1.45 |
| W5 | 1 | 0.867 0.562 0.992 | 14 | 12.587 | +1.413 | 12.76 | 1.45 |
| W6 | 1 | 0.367 0.062 0.992 | 14 | 12.590 | +1.410 | 12.78 | 1.45 |
| S1 | 1 | 0.218 0.018 0.719 | 6 | 6.046 | -0.046 | 25.29 | 1.82 |
| S2 | 1 | 0.574 0.406 0.606 | 6 | 6.781 | -0.781 | 30.63 | 1.94 |
| S3 | 1 | 0.460 0.577 0.257 | 6 | 6.324 | -0.324 | 29.95 | 1.93 |
| S4 | 1 | 0.588 0.968 0.711 | 6 | 6.017 | -0.017 | 27.41 | 1.87 |
| S5 | 1 | 0.116 0.551 0.702 | 6 | 6.832 | -0.832 | 29.55 | 1.92 |
| S6 | 1 | 0.373 0.258 0.279 | 6 | 6.828 | -0.828 | 29.60 | 1.92 |
| S7 | 1 | 0.200 0.234 0.726 | 6 | 6.324 | -0.324 | 29.98 | 1.93 |
| S8 | 1 | 0.939 0.025 0.354 | 6 | 6.427 | -0.427 | 25.95 | 1.84 |
| S9 | 1 | 0.990 0.033 0.903 | 6 | 6.702 | -0.702 | 22.08 | 1.74 |
| S10 | 1 | 0.489 0.866 0.902 | 6 | 6.722 | -0.722 | 22.21 | 1.74 |
| S11 | 1 | 0.577 0.926 0.082 | 6 | 6.714 | -0.714 | 22.28 | 1.75 |
| S12 | 1 | 0.078 0.759 0.081 | 6 | 6.701 | -0.701 | 21.90 | 1.74 |
| S13 | 1 | 0.989 0.365 0.903 | 6 | 6.701 | -0.701 | 23.11 | 1.77 |
| S14 | 1 | 0.577 0.260 0.082 | 6 | 6.721 | -0.721 | 21.70 | 1.73 |
| S15 | 1 | 0.879 0.839 0.274 | 6 | 6.013 | -0.013 | 27.40 | 1.87 |
| S16 | 1 | 0.563 0.784 0.629 | 6 | 6.429 | -0.429 | 25.97 | 1.84 |
| S17 | 1 | 0.928 0.403 0.381 | 6 | 6.771 | -0.771 | 30.13 | 1.93 |
| S18 | 1 | 0.499 0.793 0.264 | 6 | 6.042 | -0.042 | 25.20 | 1.82 |
| S19 | 1 | 0.491 0.199 0.903 | 6 | 6.698 | -0.698 | 20.96 | 1.71 |
| S20 | 1 | 0.990 0.699 0.903 | 6 | 6.723 | -0.723 | 22.08 | 1.74 |
| S21 | 1 | 0.078 0.092 0.081 | 6 | 6.732 | -0.732 | 21.92 | 1.74 |
| S22 | 1 | 0.578 0.593 0.081 | 6 | 6.699 | -0.699 | 21.06 | 1.71 |
| S23 | 1 | 0.489 0.532 0.903 | 6 | 6.726 | -0.726 | 21.59 | 1.73 |
| S24 | 1 | 0.077 0.426 0.082 | 6 | 6.704 | -0.704 | 22.79 | 1.76 |
| F1 | 1 | 0.735 0.757 0.453 | 7 | 7.754 | -0.754 | 15.06 | 1.53 |
| F2 | 1 | 0.034 0.587 0.528 | 7 | 7.759 | -0.759 | 15.73 | 1.55 |
| F3 | 1 | 0.218 0.776 0.453 | 7 | 7.752 | -0.752 | 15.69 | 1.55 |
| F4 | 1 | 0.289 0.047 0.534 | 7 | 7.755 | -0.755 | 14.86 | 1.52 |
| F5 | 1 | 0.476 0.223 0.455 | 7 | 7.760 | -0.760 | 15.78 | 1.56 |
| F6 | 1 | 0.769 0.039 0.527 | 7 | 7.750 | -0.750 | 15.89 | 1.56 |

For an error bar the charges were found again in r²SCAN with lighter settings: 500 eV, a 2×2×1 mesh, a grid of 72×120×216 points and no rVV10.

```
* Integrated atomic properties
# Integrable properties 1 to 4
# Id   cp   ncp   Name  Z   mult     Volume            Pop             Lap          electrons
  1    1    1      F    9   --   1.01747919E+02  9.99038788E+00  2.14348865E-01  7.75575938E+00
  2    2    2      F    9   --   1.05410176E+02  9.67173775E+00  8.72977680E-01  7.75542804E+00
  3    3    3      F    9   --   1.05811245E+02  9.79849507E+00 -2.61288929E-01  7.75230266E+00
  4    4    4      F    9   --   1.00219594E+02  9.67525463E+00 -1.04627448E+00  7.75622201E+00
  5    5    5      F    9   --   1.05863609E+02  9.73418496E+00  1.24033856E+00  7.75846196E+00
  6    6    6      F    9   --   1.07415860E+02  9.74647617E+00  2.33710480E-01  7.75277579E+00
  7    7    7      S    16  --   1.70364330E+02  1.59170561E+01  1.31175440E+00  6.04444341E+00
  8    8    8      S    16  --   2.08305530E+02  1.66209904E+01  3.35654503E+00  6.78808803E+00
  9    9    9      S    16  --   2.01415935E+02  1.59357413E+01  1.87999673E-01  6.32128531E+00
  10   10   10     S    16  --   1.85212766E+02  1.54587268E+01  1.10036307E+00  6.01661279E+00
  11   11   11     S    16  --   2.00414368E+02  1.64333784E+01  1.51609309E-01  6.85252013E+00
  12   12   12     S    16  --   2.00526771E+02  1.75060474E+01  5.42312316E-01  6.84277594E+00
  13   13   13     S    16  --   2.01387053E+02  1.61422568E+01 -3.76368779E-01  6.32159067E+00
  14   14   14     S    16  --   1.74884510E+02  1.59372857E+01  6.39685785E-02  6.42842367E+00
  15   15   15     S    16  --   1.48929484E+02  1.79742005E+01 -1.94113583E-01  6.70021789E+00
  16   16   16     S    16  --   1.49513910E+02  1.82323369E+01 -1.08839182E+00  6.71988271E+00
  17   17   17     S    16  --   1.50080341E+02  1.62579481E+01 -1.28625463E+00  6.71164026E+00
  18   18   18     S    16  --   1.47702574E+02  1.61964928E+01 -6.64588441E-01  6.69961675E+00
  19   19   19     S    16  --   1.55921167E+02  1.80276190E+01 -4.04170876E-02  6.69913198E+00
  20   20   20     S    16  --   1.46240286E+02  1.61562831E+01  2.54592893E-03  6.71873828E+00
  21   21   21     S    16  --   1.84990054E+02  1.59356289E+01 -1.13369692E-01  6.01256245E+00
  22   22   22     S    16  --   1.74890944E+02  1.64826004E+01  1.61843309E-01  6.42933099E+00
  23   23   23     S    16  --   2.04317688E+02  1.62057834E+01  6.04463634E-01  6.76856464E+00
  24   24   24     S    16  --   1.69841602E+02  1.81694064E+01  1.54069442E+00  6.04091309E+00
  25   25   25     S    16  --   1.41284722E+02  1.72580294E+01  2.06190869E-01  6.69631118E+00
  26   26   26     S    16  --   1.48779591E+02  1.77567116E+01  2.77957084E-02  6.72095114E+00
  27   27   27     S    16  --   1.47545230E+02  1.62900415E+01 -5.16466149E-01  6.73019076E+00
  28   28   28     S    16  --   1.41859237E+02  1.61602368E+01 -7.32007842E-01  6.69684776E+00
  29   29   29     S    16  --   1.45364051E+02  1.76553770E+01 -1.68161165E+00  6.72371375E+00
  30   30   30     S    16  --   1.53756156E+02  1.62066934E+01 -7.92875978E-01  6.70252494E+00
  31   31   31     Sb   51  --   1.23766913E+02  4.62654942E+01 -8.90495851E-01  1.28714333E+01
  32   32   32     Sb   51  --   1.70521049E+02  5.56711436E+01 -4.28002121E+00  1.36654122E+01
  33   33   33     Sb   51  --   1.68074008E+02  4.92538065E+01 -5.30858411E-01  1.36424288E+01
  34   34   34     Sb   51  --   1.75173140E+02  4.78677328E+01  6.87277446E-01  1.37277895E+01
  35   35   35     Sb   51  --   1.76928736E+02  4.76259647E+01 -6.49037638E-01  1.37426093E+01
  36   36   36     Sb   51  --   1.23827826E+02  4.72091166E+01 -5.76782382E-01  1.28705536E+01
  37   37   37     W    74  --   8.67785821E+01  6.68114968E+01  6.01578642E-01  1.25952712E+01
  38   38   38     W    74  --   8.66731671E+01  6.67247554E+01  6.26318860E-01  1.25918422E+01
  39   39   39     W    74  --   8.66469784E+01  6.56257988E+01  6.18139270E-01  1.25930361E+01
  40   40   40     W    74  --   8.66647118E+01  6.62650977E+01  4.15671289E-01  1.25939117E+01
  41   41   41     W    74  --   8.65954711E+01  6.65633599E+01  5.46105294E-01  1.25920709E+01
  42   42   42     W    74  --   8.67234955E+01  6.59624405E+01  4.03734938E-01  1.25947522E+01
  43    --   --    ??   --  --   3.49174988E-01  6.06844830E-04  2.85044788E-02  6.06908909E-04
  44    --   --    ??   --  --   2.59327641E-01  4.57844272E-04 -2.55675046E-02  4.57813444E-04
------------------------------------------------------------------------------------------------
  Sum                            6.13897929E+03  1.15138068E+03 -7.36740009E-11  3.60000004E+02
```

critic2 took 6.2 s, reading the grids included, with 16 threads (AMD EPYC).

Then they were found with those settings in the hybrid HSE06.

```
       N       E                     dE             d eps       ncg     rms          rms(c)
DAV:   1    -0.309237926886E+03   -0.30924E+03   -0.94193E+00  2868   0.126E+01    0.106E+02
DAV:   2    -0.309345009240E+03   -0.10708E+00   -0.10171E+00  3284   0.718E+00    0.110E+02
DAV:   3    -0.309327468216E+03    0.17541E-01   -0.12024E-01  3156   0.174E+00    0.958E+01
DAV:   4    -0.309320517793E+03    0.69504E-02   -0.27775E-02  2848   0.737E-01    0.752E+01
DAV:   5    -0.309317425718E+03    0.30921E-02   -0.63210E-03  1920   0.481E-01    0.570E+01
DAV:   6    -0.309315716793E+03    0.17089E-02   -0.23258E-03  1456   0.537E-01    0.428E+01
DAV:   7    -0.309315164895E+03    0.55190E-03   -0.43542E-03  1596   0.527E-01    0.321E+01
DAV:   8    -0.309315131382E+03    0.33513E-04   -0.31731E-03  1464   0.550E-01    0.240E+01
DAV:   9    -0.309315269306E+03   -0.13792E-03   -0.23426E-03  1384   0.497E-01    0.181E+01
DAV:  10    -0.309315406678E+03   -0.13737E-03   -0.15776E-03  1320   0.499E-01    0.136E+01
DAV:  11    -0.309315536739E+03   -0.13006E-03   -0.12575E-03  1308   0.455E-01    0.103E+01
DAV:  12    -0.309315640496E+03   -0.10376E-03   -0.92769E-04  1288   0.463E-01    0.774E+00
DAV:  13    -0.309315750086E+03   -0.10959E-03   -0.10066E-03  1304   0.413E-01    0.579E+00
DAV:  14    -0.309315834016E+03   -0.83929E-04   -0.74553E-04  1252   0.417E-01
   1 F= -.30931583E+03 E0= -.30931583E+03  d E =-.114334E-10
```

```
* Integrated atomic properties
# Integrable properties 1 to 4
# Id   cp   ncp   Name  Z   mult     Volume            Pop             Lap          electrons
  1    1    1      F    9   --   1.02096615E+02  1.00026526E+01  2.53336028E-01  7.76829783E+00
  2    2    2      F    9   --   1.05695941E+02  9.68341403E+00  9.73292246E-01  7.76716646E+00
  3    3    3      F    9   --   1.06208519E+02  9.81060996E+00 -2.90223033E-01  7.76468884E+00
  4    4    4      F    9   --   1.00531070E+02  9.68726902E+00 -1.01893937E+00  7.76837646E+00
  5    5    5      F    9   --   1.06149565E+02  9.74587019E+00  1.53463621E+00  7.77026307E+00
  6    6    6      F    9   --   1.07837558E+02  9.75902216E+00  2.19403217E-01  7.76558811E+00
  7    7    7      S    16  --   1.70523018E+02  1.59212512E+01  1.34041364E+00  6.04916724E+00
  8    8    8      S    16  --   2.08978821E+02  1.66375700E+01  3.54821271E+00  6.80486221E+00
  9    9    9      S    16  --   2.02208346E+02  1.59489353E+01  1.95961979E-01  6.33514657E+00
  10   10   10     S    16  --   1.85229168E+02  1.54598166E+01  1.07830247E+00  6.01841313E+00
  11   11   11     S    16  --   2.01246416E+02  1.64536306E+01 -1.34014377E-02  6.87312120E+00
  12   12   12     S    16  --   2.01371309E+02  1.75260022E+01  3.93264423E-01  6.86320458E+00
  13   13   13     S    16  --   2.02136837E+02  1.61548014E+01 -3.02029896E-01  6.33468731E+00
  14   14   14     S    16  --   1.75595461E+02  1.59535888E+01  1.07879955E-01  6.44506995E+00
  15   15   15     S    16  --   1.48502568E+02  1.79710574E+01 -2.32532906E-01  6.69647081E+00
  16   16   16     S    16  --   1.49107480E+02  1.82293456E+01 -1.10135366E+00  6.71623940E+00
  17   17   17     S    16  --   1.49649772E+02  1.62546179E+01 -1.29353650E+00  6.70772032E+00
  18   18   18     S    16  --   1.47276783E+02  1.61932977E+01 -6.66472587E-01  6.69581045E+00
  19   19   19     S    16  --   1.55565985E+02  1.80241265E+01 -1.00494050E-01  6.69506002E+00
  20   20   20     S    16  --   1.45831232E+02  1.61536253E+01 -1.07711249E-02  6.71543880E+00
  21   21   21     S    16  --   1.85018489E+02  1.59361975E+01 -8.60379365E-02  6.01394673E+00
  22   22   22     S    16  --   1.75561590E+02  1.64982045E+01  1.61969253E-01  6.44517486E+00
  23   23   23     S    16  --   2.04893843E+02  1.62211242E+01  9.47347761E-01  6.78423844E+00
  24   24   24     S    16  --   1.70022438E+02  1.81737286E+01  1.68163935E+00  6.04581418E+00
  25   25   25     S    16  --   1.40861326E+02  1.72545219E+01  1.72490696E-01  6.69218953E+00
  26   26   26     S    16  --   1.48360418E+02  1.77542651E+01 -1.53361652E-02  6.71784763E+00
  27   27   27     S    16  --   1.47182785E+02  1.62879076E+01 -4.56710071E-01  6.72742951E+00
  28   28   28     S    16  --   1.41432718E+02  1.61567192E+01 -6.55906533E-01  6.69267673E+00
  29   29   29     S    16  --   1.44993409E+02  1.76530065E+01 -1.54574928E+00  6.72068117E+00
  30   30   30     S    16  --   1.53404023E+02  1.62031732E+01 -7.64992544E-01  6.69845949E+00
  31   31   31     Sb   51  --   1.22615084E+02  4.62298401E+01 -9.34910258E-01  1.28363588E+01
  32   32   32     Sb   51  --   1.69296581E+02  5.56342655E+01 -4.93663010E+00  1.36289178E+01
  33   33   33     Sb   51  --   1.66861092E+02  4.92164501E+01 -8.81984845E-01  1.36054847E+01
  34   34   34     Sb   51  --   1.74177718E+02  4.78377881E+01  6.40558973E-01  1.36987525E+01
  35   35   35     Sb   51  --   1.75880734E+02  4.75959895E+01 -5.46349259E-01  1.37135350E+01
  36   36   36     Sb   51  --   1.22663570E+02  4.71729578E+01 -5.05798052E-01  1.28351638E+01
  37   37   37     W    74  --   8.73434018E+01  6.68175440E+01  5.82869838E-01  1.25999366E+01
  38   38   38     W    74  --   8.72347775E+01  6.67311401E+01  6.04444580E-01  1.25965793E+01
  39   39   39     W    74  --   8.71997311E+01  6.56301151E+01  5.99104410E-01  1.25973609E+01
  40   40   40     W    74  --   8.72066595E+01  6.62688206E+01  4.04391572E-01  1.25980287E+01
  41   41   41     W    74  --   8.71583834E+01  6.65685975E+01  5.33768314E-01  1.25966803E+01
  42   42   42     W    74  --   8.72717581E+01  6.59667924E+01  3.85090371E-01  1.25989782E+01
  43    --   --    ??   --  --   3.36828061E-01  5.43994179E-04  2.84586031E-02  5.47054520E-04
  44    --   --    ??   --  --   2.59464157E-01  4.27116836E-04 -2.66769959E-02  4.29450240E-04
------------------------------------------------------------------------------------------------
  Sum                            6.13897929E+03  1.15138062E+03 -3.57411045E-11  3.60000004E+02
```

The error bar is the root of the sum of the squares of the two changes in each element's mean. It covers the settings and the choice between these two functionals, and not the choice of how to divide space.

| Element | First run (e) | Lighter settings (e) | HSE06 (e) | ± |
| --- | --- | --- | --- | --- |
| Sb | +1.573 | +1.580 | +1.614 | 0.034 |
| W | +1.411 | +1.407 | +1.402 | 0.007 |
| S | -0.557 | -0.558 | -0.562 | 0.004 |
| F | -0.755 | -0.755 | -0.767 | 0.012 |

Hirshfeld's rule divides space otherwise. It shares the density at each point among the atoms in proportion to their free, neutral densities, and usually gives smaller charges. Here it was applied to the smooth valence density of the first run.

```
* Integrated atomic properties
# Integrable properties 1 to 4
# Id   cp   ncp   Name  Z   mult     Volume            Pop             Lap          electrons
  1    1    1      F    9   --   7.06721635E+01  9.26206805E+00 -2.04455576E+00  7.23562677E+00
  2    2    2      F    9   --   7.28588664E+01  9.19655020E+00 -2.00565582E+00  7.23974792E+00
  3    3    3      F    9   --   7.37899318E+01  9.18928784E+00 -2.01603686E+00  7.23228696E+00
  4    4    4      F    9   --   6.96430389E+01  9.29544291E+00 -2.06006167E+00  7.23125093E+00
  5    5    5      F    9   --   7.28441440E+01  9.38647200E+00 -2.01711833E+00  7.24051493E+00
  6    6    6      F    9   --   7.47488692E+01  9.16386244E+00 -2.00285304E+00  7.23579928E+00
  7    7    7      S    16  --   1.68018891E+02  1.56425801E+01 -6.65892422E-02  6.00535327E+00
  8    8    8      S    16  --   1.68235582E+02  1.58924554E+01 -5.64248498E-01  6.18334159E+00
  9    9    9      S    16  --   1.78302301E+02  1.60978775E+01 -2.71059655E-01  6.09987548E+00
  10   10   10     S    16  --   1.80052619E+02  1.60464320E+01 -4.15977592E-02  5.99638473E+00
  11   11   11     S    16  --   1.62752067E+02  1.57779440E+01 -6.85630659E-01  6.21256994E+00
  12   12   12     S    16  --   1.62342540E+02  1.63052046E+01 -7.03519868E-01  6.21031558E+00
  13   13   13     S    16  --   1.78825648E+02  1.70115459E+01 -2.73544198E-01  6.10001797E+00
  14   14   14     S    16  --   1.53056944E+02  1.57180768E+01 -4.50364441E-01  6.06093367E+00
  15   15   15     S    16  --   1.32422343E+02  1.61459870E+01 -3.61852387E-01  6.06156846E+00
  16   16   16     S    16  --   1.30365261E+02  1.59478508E+01 -3.98342649E-01  6.06645458E+00
  17   17   17     S    16  --   1.31785384E+02  1.63941757E+01 -3.90490123E-01  6.06493383E+00
  18   18   18     S    16  --   1.31501333E+02  1.63114633E+01 -3.65930387E-01  6.06146139E+00
  19   19   19     S    16  --   1.37113761E+02  1.59050393E+01 -3.64958127E-01  6.05718696E+00
  20   20   20     S    16  --   1.28138322E+02  1.61697289E+01 -4.10185014E-01  6.06408151E+00
  21   21   21     S    16  --   1.79926777E+02  1.59999466E+01 -4.83331265E-02  5.99727762E+00
  22   22   22     S    16  --   1.53166183E+02  1.79638816E+01 -4.79286801E-01  6.05989642E+00
  23   23   23     S    16  --   1.65940034E+02  1.69284184E+01 -5.60405856E-01  6.17702262E+00
  24   24   24     S    16  --   1.67825315E+02  1.60209925E+01 -7.74996220E-02  6.00322351E+00
  25   25   25     S    16  --   1.25792304E+02  1.60030413E+01 -3.58017400E-01  6.05676981E+00
  26   26   26     S    16  --   1.30338268E+02  1.59636356E+01 -4.06364903E-01  6.06546241E+00
  27   27   27     S    16  --   1.28118792E+02  1.66164305E+01 -4.37345566E-01  6.06626349E+00
  28   28   28     S    16  --   1.25865540E+02  1.59078616E+01 -3.55738818E-01  6.05703894E+00
  29   29   29     S    16  --   1.26933674E+02  1.58722009E+01 -4.16352891E-01  6.06372503E+00
  30   30   30     S    16  --   1.35266937E+02  1.62749316E+01 -3.79893298E-01  6.05936848E+00
  31   31   31     Sb   51  --   2.16227220E+02  4.82688419E+01  5.39758032E+00  1.44250905E+01
  32   32   32     Sb   51  --   2.40421849E+02  4.96073721E+01  1.69106959E+00  1.46223545E+01
  33   33   33     Sb   51  --   2.38672670E+02  1.01483739E+02  1.69114814E+00  1.46188536E+01
  34   34   34     Sb   51  --   2.40286022E+02  5.15804849E+01  1.18426745E+00  1.46772461E+01
  35   35   35     Sb   51  --   2.42103387E+02  4.88635050E+01  1.16792603E+00  1.46782802E+01
  36   36   36     Sb   51  --   2.16053037E+02  5.00682143E+01  5.40186451E+00  1.44239377E+01
  37   37   37     W    74  --   1.21718154E+02  7.58068205E+01  7.49721647E-01  1.38825714E+01
  38   38   38     W    74  --   1.20951135E+02  7.76356496E+01  7.39557894E-01  1.38791739E+01
  39   39   39     W    74  --   1.21710167E+02  7.57993852E+01  7.45987436E-01  1.38821047E+01
  40   40   40     W    74  --   1.20999435E+02  7.38344837E+01  7.46621654E-01  1.38814973E+01
  41   41   41     W    74  --   1.21924675E+02  7.25859027E+01  7.46653013E-01  1.38819601E+01
  42   42   42     W    74  --   1.21267701E+02  7.46900310E+01  7.51435080E-01  1.38811761E+01
------------------------------------------------------------------------------------------------
  Sum                            6.13897929E+03  1.24463582E+03  4.01328970E-10  3.60000000E+02
```

critic2 took 17.2 s, reading the grids included, with 16 threads (Intel(R) Xeon(R) Processor @ 2.80GHz).

| Element | Valence | Mean N | Hirshfeld charge (e) | Bader charge (e) |
| --- | --- | --- | --- | --- |
| Sb | 15 | 14.574 | +0.426 | +1.573 |
| W | 14 | 13.881 | +0.119 | +1.411 |
| S | 6 | 6.077 | -0.077 | -0.557 |
| F | 7 | 7.236 | -0.236 | -0.755 |

The nominal charges are oxidation states that were assumed with the composition, and not calculated, so they need not be this structure's. Against them the mean Bader charges are Sb +1.57 for +3 (52%), W +1.41 for +6 (24%), S -0.56 for -2 (28%) and F -0.76 for -1 (76%).

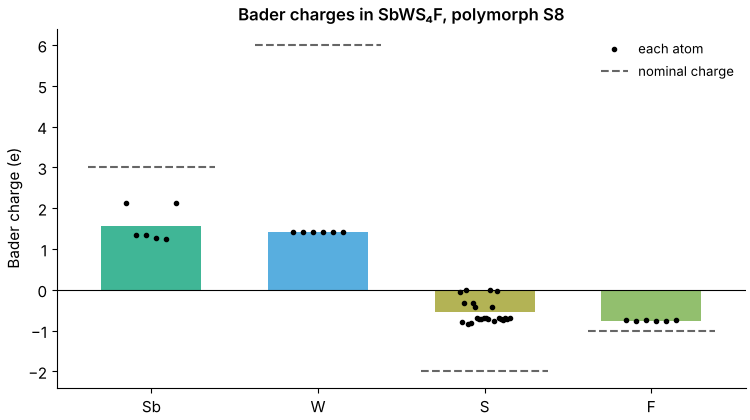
The Bader charge of each atom (dots) and each element's mean (bars), with the assumed nominal charges (dashed).

Neighbours are pairs with no third atom in the sphere that they span, and within 1.2 times either atom's nearest distance, with each distance scaled by the two covalent radii. A contact with under a fifth of the density of the densest one between the same elements is left out, as is one whose line dips twice. Along each pair's straight line the density of all electrons was interpolated, and its least value found. That lies close to the bond critical point of an unbent bond. It is low where closed shells touch, and higher where electrons are shared. Its place divides the distance into two radii.

| Pair | Distance (Å) | In the cell | Least density (e/Å³) | First radius (Å) | Second radius (Å) |
| --- | --- | --- | --- | --- | --- |
| S18–S3 | 2.026 | 1 | 1.064 | 1.03 | 0.99 |
| S1–S7 | 2.028 | 1 | 1.064 | 1.03 | 0.99 |
| S15–S8 | 2.057 | 1 | 1.016 | 1.03 | 1.03 |
| S16–S4 | 2.058 | 1 | 1.015 | 1.03 | 1.03 |
| S1–S4 | 2.108 | 1 | 0.945 | 1.05 | 1.05 |
| S15–S18 | 2.115 | 1 | 0.933 | 1.06 | 1.06 |
| Sb1–F2 | 1.939 | 1 | 0.829 | 1.01 | 0.93 |
| Sb6–F5 | 1.944 | 1 | 0.819 | 0.99 | 0.95 |
| Sb1–F3 | 1.964 | 1 | 0.785 | 1.00 | 0.96 |
| Sb6–F6 | 1.966 | 1 | 0.778 | 1.02 | 0.94 |
| Sb6–F4 | 1.969 | 1 | 0.768 | 1.02 | 0.95 |
| Sb1–F1 | 1.973 | 1 | 0.767 | 1.03 | 0.95 |
| W4–S22 | 2.399 | 1 | 0.649 | 1.18 | 1.22 |
| W6–S19 | 2.399 | 1 | 0.650 | 1.18 | 1.22 |
| W1–S21 | 2.400 | 1 | 0.646 | 1.18 | 1.22 |
| W2–S23 | 2.400 | 1 | 0.644 | 1.18 | 1.22 |
| W3–S24 | 2.400 | 1 | 0.649 | 1.18 | 1.22 |
| W5–S13 | 2.400 | 1 | 0.648 | 1.18 | 1.22 |
| W2–S22 | 2.401 | 1 | 0.646 | 1.18 | 1.22 |
| W2–S14 | 2.401 | 1 | 0.645 | 1.18 | 1.22 |
| W1–S20 | 2.402 | 1 | 0.644 | 1.18 | 1.23 |
| W1–S9 | 2.402 | 1 | 0.645 | 1.18 | 1.23 |
| W2–S19 | 2.402 | 1 | 0.645 | 1.18 | 1.23 |
| W4–S10 | 2.402 | 1 | 0.644 | 1.18 | 1.23 |
| W5–S20 | 2.402 | 1 | 0.643 | 1.18 | 1.23 |
| W5–S12 | 2.402 | 1 | 0.645 | 1.18 | 1.23 |
| W3–S13 | 2.403 | 1 | 0.644 | 1.18 | 1.23 |
| W4–S11 | 2.403 | 1 | 0.642 | 1.18 | 1.23 |
| W3–S9 | 2.404 | 1 | 0.643 | 1.18 | 1.23 |
| W5–S22 | 2.404 | 1 | 0.643 | 1.18 | 1.23 |
| W6–S11 | 2.404 | 1 | 0.643 | 1.18 | 1.23 |
| W6–S14 | 2.404 | 1 | 0.642 | 1.18 | 1.23 |
| W1–S12 | 2.405 | 1 | 0.642 | 1.18 | 1.23 |
| W3–S21 | 2.405 | 1 | 0.639 | 1.18 | 1.23 |
| W3–S19 | 2.405 | 1 | 0.642 | 1.18 | 1.23 |
| W5–S24 | 2.405 | 1 | 0.641 | 1.18 | 1.23 |
| W6–S10 | 2.405 | 1 | 0.639 | 1.18 | 1.23 |
| W4–S23 | 2.406 | 1 | 0.639 | 1.18 | 1.23 |
| W4–S20 | 2.407 | 1 | 0.636 | 1.18 | 1.23 |
| W4–S12 | 2.408 | 1 | 0.638 | 1.18 | 1.23 |
| W6–S21 | 2.408 | 1 | 0.634 | 1.18 | 1.23 |
| W5–S23 | 2.409 | 1 | 0.635 | 1.18 | 1.23 |
| W6–S9 | 2.409 | 1 | 0.637 | 1.18 | 1.23 |
| W2–S13 | 2.410 | 1 | 0.634 | 1.18 | 1.23 |
| W3–S14 | 2.410 | 1 | 0.635 | 1.18 | 1.23 |
| W1–S11 | 2.411 | 1 | 0.633 | 1.18 | 1.23 |
| W2–S24 | 2.411 | 1 | 0.632 | 1.18 | 1.23 |
| W1–S10 | 2.412 | 1 | 0.631 | 1.18 | 1.23 |
| Sb5–S17 | 2.403 | 1 | 0.629 | 1.15 | 1.25 |
| Sb4–S2 | 2.406 | 1 | 0.630 | 1.15 | 1.25 |
| Sb2–S6 | 2.478 | 1 | 0.550 | 1.16 | 1.31 |
| Sb3–S5 | 2.478 | 1 | 0.554 | 1.16 | 1.31 |
| Sb5–S6 | 2.497 | 1 | 0.524 | 1.20 | 1.30 |
| Sb4–S5 | 2.517 | 1 | 0.507 | 1.21 | 1.31 |
| Sb2–S17 | 2.522 | 1 | 0.507 | 1.21 | 1.31 |
| Sb3–S7 | 2.523 | 1 | 0.517 | 1.21 | 1.31 |
| Sb4–S16 | 2.527 | 1 | 0.518 | 1.19 | 1.34 |
| Sb2–S3 | 2.532 | 1 | 0.509 | 1.22 | 1.32 |
| Sb5–S8 | 2.537 | 1 | 0.509 | 1.22 | 1.32 |
| Sb3–S2 | 2.555 | 1 | 0.480 | 1.23 | 1.33 |
| W4–W6 | 3.145 | 1 | 0.263 | 1.57 | 1.57 |
| W1–W5 | 3.146 | 1 | 0.263 | 1.57 | 1.57 |
| W3–W5 | 3.146 | 1 | 0.263 | 1.57 | 1.57 |
| W2–W6 | 3.147 | 1 | 0.263 | 1.57 | 1.57 |
| W1–W3 | 3.149 | 1 | 0.262 | 1.57 | 1.57 |
| W2–W4 | 3.149 | 1 | 0.262 | 1.57 | 1.57 |
| W1–W4 | 3.162 | 1 | 0.258 | 1.58 | 1.58 |
| W2–W3 | 3.162 | 1 | 0.258 | 1.58 | 1.58 |
| W2–W5 | 3.165 | 1 | 0.257 | 1.58 | 1.58 |
| W3–W6 | 3.167 | 1 | 0.258 | 1.58 | 1.58 |
| W4–W5 | 3.167 | 1 | 0.257 | 1.58 | 1.58 |
| W1–W6 | 3.169 | 1 | 0.256 | 1.58 | 1.58 |
| W1–W6 | 3.171 | 1 | 0.256 | 1.59 | 1.59 |
| W2–W5 | 3.173 | 1 | 0.256 | 1.59 | 1.59 |
| W1–W4 | 3.174 | 1 | 0.255 | 1.59 | 1.59 |
| W3–W6 | 3.174 | 1 | 0.255 | 1.59 | 1.59 |
| W4–W5 | 3.175 | 1 | 0.255 | 1.59 | 1.59 |
| W2–W3 | 3.176 | 1 | 0.255 | 1.59 | 1.59 |

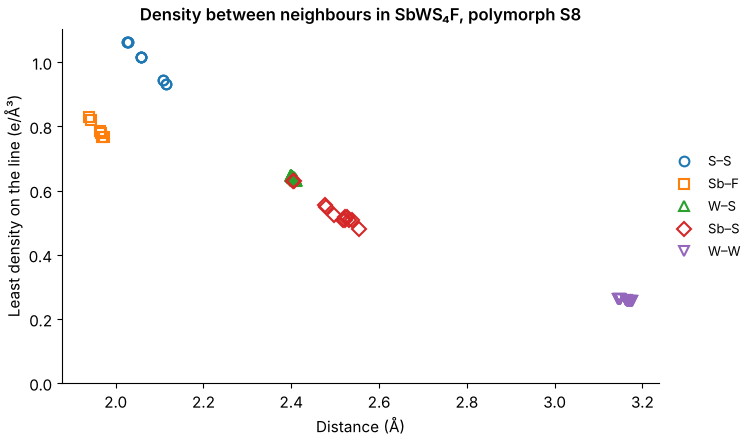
The least electron density on the straight line between each pair of neighbours, against their distance.

This is the density in e/Å³ along the densest contact of each pair of elements, against the share of the way from the first atom to the second.

| Share | S–S, 2.03 Å | Sb–F, 1.94 Å | W–S, 2.40 Å | Sb–S, 2.41 Å | W–W, 3.15 Å |
| --- | --- | --- | --- | --- | --- |
| 0.15 | 16 | 38.2 | 41.5 | 28.4 | 13.8 |
| 0.20 | 4.13 | 25.3 | 12.9 | 14.4 | 5.07 |
| 0.25 | 1.76 | 14.1 | 5.97 | 5.72 | 1.98 |
| 0.30 | 1.34 | 6.71 | 2.92 | 2.31 | 0.846 |
| 0.35 | 1.22 | 3.15 | 1.51 | 1.15 | 0.456 |
| 0.40 | 1.13 | 1.62 | 0.911 | 0.759 | 0.321 |
| 0.45 | 1.08 | 1.02 | 0.693 | 0.639 | 0.275 |
| 0.50 | 1.06 | 0.836 | 0.651 | 0.637 | 0.263 |
| 0.55 | 1.09 | 0.873 | 0.709 | 0.697 | 0.274 |
| 0.60 | 1.16 | 1.12 | 0.836 | 0.81 | 0.32 |
| 0.65 | 1.26 | 1.6 | 1.01 | 0.966 | 0.456 |
| 0.70 | 1.4 | 2.45 | 1.21 | 1.15 | 0.845 |
| 0.75 | 1.81 | 3.87 | 1.43 | 1.36 | 1.98 |
| 0.80 | 4.16 | 6.14 | 2.12 | 2.06 | 5.07 |
| 0.85 | 16.1 | 9.28 | 7.34 | 7.23 | 13.8 |

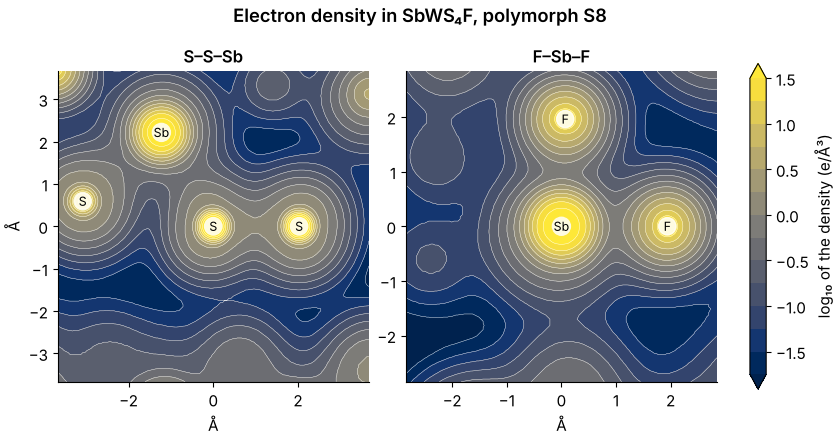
The density of all electrons in planes through S–S–Sb and F–Sb–F, with contours a quarter of a decade apart. Atoms within 0.35 Å of a plane are labelled.

The electron localisation function, ELF, is near 1 where electrons pair, 0.5 in a uniform gas, and near 0 between closed shells. It was found from the smooth valence orbitals on a grid of 36×60×108 points, so it is only qualitative near a nucleus, and means nothing inside the cores. These are its values along the same lines.

| Share | S–S | Sb–F | W–S | Sb–S | W–W |
| --- | --- | --- | --- | --- | --- |
| 0.25 | 0.53 | 0.04 | 0.79 | 0.14 | 0.57 |
| 0.30 | 0.68 | 0.10 | 0.64 | 0.28 | 0.31 |
| 0.35 | 0.76 | 0.18 | 0.42 | 0.39 | 0.21 |
| 0.40 | 0.79 | 0.24 | 0.30 | 0.44 | 0.23 |
| 0.45 | 0.81 | 0.27 | 0.33 | 0.52 | 0.31 |
| 0.50 | 0.81 | 0.29 | 0.51 | 0.66 | 0.35 |
| 0.55 | 0.82 | 0.39 | 0.70 | 0.77 | 0.30 |
| 0.60 | 0.82 | 0.58 | 0.82 | 0.82 | 0.23 |
| 0.65 | 0.80 | 0.72 | 0.85 | 0.83 | 0.21 |
| 0.70 | 0.73 | 0.79 | 0.84 | 0.81 | 0.31 |
| 0.75 | 0.59 | 0.79 | 0.77 | 0.73 | 0.57 |

| Pair | Mean ELF where the density is least |
| --- | --- |
| S–S | 0.81 |
| Sb–F | 0.31 |
| W–S | 0.46 |
| Sb–S | 0.56 |
| W–W | 0.35 |

Its maxima above 0.6 that lie over 0.45 Å from every nucleus mark bonding pairs, lone pairs, or the closed outer shell of an anion or a cation. One this close to a heavy atom can lie inside its core. In a void with almost no density the function is unreliable. Those over 0.5 Å beyond the nearest atom's covalent radius aren't listed. This is the highest beside each site.

| Nearest site | ELF | Fractional position | Distance (Å) | Next nearest | Its distance (Å) |
| --- | --- | --- | --- | --- | --- |
| S4 | 0.96 | 0.639 0.033 0.685 | 0.90 | S16 | 2.40 |
| S15 | 0.96 | 0.944 0.767 0.296 | 0.91 | S18 | 2.46 |
| S18 | 0.96 | 0.444 0.800 0.222 | 0.79 | S3 | 2.30 |
| S1 | 0.96 | 0.194 0.000 0.759 | 0.80 | S7 | 2.39 |
| S12 | 0.95 | 0.111 0.767 0.130 | 0.85 | S18 | 2.95 |
| S9 | 0.95 | 0.972 0.017 0.852 | 0.90 | S1 | 2.92 |
| S13 | 0.95 | 0.972 0.350 0.852 | 0.89 | S7 | 2.81 |
| S11 | 0.95 | 0.611 0.950 0.130 | 0.85 | W1 | 2.99 |
| S24 | 0.95 | 0.083 0.450 0.130 | 0.85 | S3 | 2.93 |
| S10 | 0.95 | 0.472 0.850 0.852 | 0.89 | W1 | 3.04 |
| S14 | 0.95 | 0.611 0.283 0.130 | 0.85 | W3 | 2.99 |
| S20 | 0.95 | 0.972 0.683 0.852 | 0.89 | S5 | 2.98 |
| S22 | 0.95 | 0.611 0.617 0.130 | 0.86 | S3 | 2.64 |
| S21 | 0.95 | 0.111 0.100 0.130 | 0.85 | Sb5 | 2.94 |
| S23 | 0.95 | 0.472 0.517 0.852 | 0.89 | Sb4 | 2.85 |
| S19 | 0.95 | 0.472 0.183 0.852 | 0.90 | S7 | 2.64 |
| S7 | 0.95 | 0.333 0.267 0.750 | 0.82 | S1 | 2.38 |
| S3 | 0.95 | 0.556 0.533 0.231 | 0.81 | S18 | 2.45 |
| S8 | 0.94 | 0.833 0.033 0.380 | 0.79 | S15 | 2.45 |
| S16 | 0.94 | 0.417 0.783 0.602 | 0.88 | Sb1 | 2.34 |
| S17 | 0.93 | 0.972 0.367 0.426 | 0.93 | F2 | 2.51 |
| S2 | 0.93 | 0.583 0.450 0.565 | 0.92 | F5 | 2.64 |
| S5 | 0.93 | 0.111 0.517 0.741 | 0.82 | S7 | 2.68 |
| S6 | 0.93 | 0.361 0.283 0.231 | 0.92 | Sb5 | 2.73 |
| Sb2 | 0.86 | 0.417 0.533 0.454 | 1.47 | F3 | 2.54 |
| Sb3 | 0.86 | 0.000 0.267 0.528 | 1.46 | F6 | 2.49 |
| W5 | 0.86 | 0.833 0.517 0.991 | 0.46 | S13 | 2.22 |
| W4 | 0.86 | 0.333 0.683 0.991 | 0.46 | S23 | 2.22 |
| W2 | 0.86 | 0.333 0.350 0.991 | 0.46 | S19 | 2.21 |
| W1 | 0.86 | 0.833 0.850 0.991 | 0.46 | S20 | 2.21 |
| W6 | 0.86 | 0.333 0.017 0.991 | 0.46 | S10 | 2.21 |
| W3 | 0.86 | 0.833 0.183 0.991 | 0.46 | S9 | 2.21 |
| F3 | 0.85 | 0.167 0.750 0.426 | 0.54 | Sb1 | 2.22 |
| F6 | 0.85 | 0.750 0.067 0.556 | 0.55 | Sb6 | 2.24 |
| F2 | 0.85 | 0.056 0.567 0.500 | 0.54 | Sb1 | 2.15 |
| F5 | 0.85 | 0.528 0.250 0.481 | 0.54 | Sb6 | 2.20 |
| F4 | 0.85 | 0.194 0.033 0.519 | 0.56 | Sb6 | 2.14 |
| F1 | 0.85 | 0.778 0.750 0.426 | 0.57 | Sb1 | 2.18 |
| Sb5 | 0.82 | 0.806 0.133 0.204 | 1.39 | S11 | 2.81 |
| Sb4 | 0.82 | 0.667 0.667 0.787 | 1.39 | S20 | 2.50 |
| Sb1 | 0.76 | 0.000 0.883 0.602 | 1.35 | F6 | 2.40 |
| Sb6 | 0.75 | 0.417 0.933 0.380 | 1.33 | S18 | 2.36 |

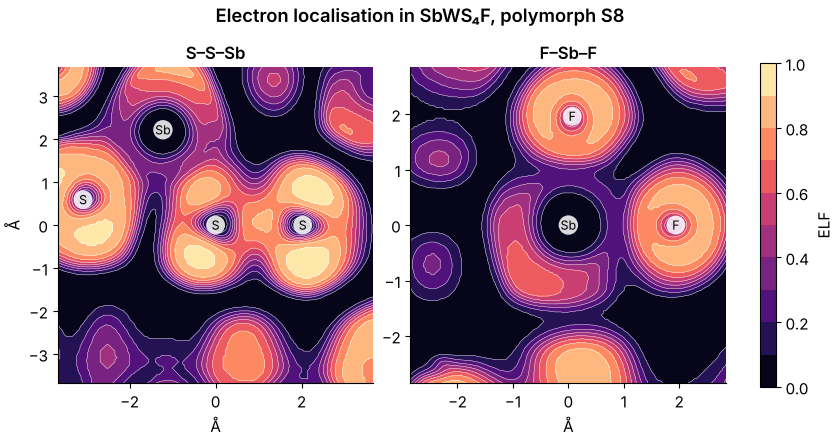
The electron localisation function of the valence electrons in planes through S–S–Sb and F–Sb–F. Atoms within 0.35 Å of a plane are labelled, and values inside their cores mean nothing. Any specks or ragged edges where the density is low are numerical noise.

VASP averages an electron's electrostatic energy in the smooth density over a small sphere round each nucleus. Between atoms of one element, a lower energy tends to bind the core electrons more tightly. It isn't a core level, which also feels exchange and correlation, and the true shape of the atom's own shells inside its sphere. So calculated core levels can split by more or less. These are VASP's values in eV, with the atoms in order of atomic number.

```
 average (electrostatic) potential at core
       1-118.3538       2-118.1786       3-118.3677       4-118.4029       5-118.2108
       6-118.3299       7-140.9717       8-139.7839       9-140.3544      10-141.0779
      11-139.7861      12-139.8776      13-140.3206      14-140.8831      15-140.4893
      16-140.5370      17-140.5188      18-140.4908      19-140.4867      20-140.5230
      21-141.0857      22-140.8641      23-139.8543      24-141.0126      25-140.4959
      26-140.5243      27-140.5576      28-140.4915      29-140.5340      30-140.4927
      31 -88.7960      32 -88.2767      33 -88.2624      34 -88.3781      35 -88.4046
      36 -88.8153      37-100.0289      38-100.0278      39-100.0176      40-100.0280
      41-100.0151      42-100.0341
```

| Site | Energy at the core (eV) | Below the element's mean (eV) | Madelung potential of the Bader charges (V) | Of the nominal charges (V) |
| --- | --- | --- | --- | --- |
| Sb1 | -88.796 | +0.31 | -20.25 | -64.86 |
| Sb2 | -88.277 | -0.21 | -13.62 | -55.77 |
| Sb3 | -88.262 | -0.23 | -13.82 | -56.23 |
| Sb4 | -88.378 | -0.11 | -11.38 | -38.84 |
| Sb5 | -88.405 | -0.08 | -11.26 | -38.67 |
| Sb6 | -88.815 | +0.33 | -20.18 | -64.70 |
| W1 | -100.029 | 0.00 | -5.60 | +20.74 |
| W2 | -100.028 | 0.00 | -5.93 | +20.26 |
| W3 | -100.018 | -0.01 | -5.78 | +20.65 |
| W4 | -100.028 | 0.00 | -5.74 | +20.44 |
| W5 | -100.015 | -0.01 | -5.79 | +20.62 |
| W6 | -100.034 | +0.01 | -5.74 | +20.45 |
| S1 | -140.972 | +0.47 | -2.57 | -19.62 |
| S2 | -139.784 | -0.72 | +4.19 | -12.03 |
| S3 | -140.354 | -0.15 | +0.18 | -8.75 |
| S4 | -141.078 | +0.58 | -2.84 | -20.55 |
| S5 | -139.786 | -0.71 | +5.79 | +1.48 |
| S6 | -139.878 | -0.62 | +5.96 | +2.60 |
| S7 | -140.321 | -0.18 | +0.08 | -9.15 |
| S8 | -140.883 | +0.38 | +2.61 | -21.23 |
| S9 | -140.489 | -0.01 | +10.68 | +70.21 |
| S10 | -140.537 | +0.04 | +11.22 | +72.53 |
| S11 | -140.519 | +0.02 | +11.09 | +72.08 |
| S12 | -140.491 | -0.01 | +10.68 | +70.01 |
| S13 | -140.487 | -0.01 | +10.51 | +72.09 |
| S14 | -140.523 | +0.02 | +11.14 | +74.88 |
| S15 | -141.086 | +0.59 | -2.82 | -20.60 |
| S16 | -140.864 | +0.36 | +2.57 | -21.44 |
| S17 | -139.854 | -0.65 | +4.25 | -11.81 |
| S18 | -141.013 | +0.51 | -2.52 | -19.36 |
| S19 | -140.496 | 0.00 | +10.42 | +69.68 |
| S20 | -140.524 | +0.02 | +11.29 | +74.99 |
| S21 | -140.558 | +0.06 | +11.41 | +74.97 |
| S22 | -140.492 | -0.01 | +10.46 | +69.87 |
| S23 | -140.534 | +0.03 | +11.17 | +74.78 |
| S24 | -140.493 | -0.01 | +10.61 | +72.44 |
| F1 | -118.354 | +0.05 | +6.72 | -27.04 |
| F2 | -118.179 | -0.13 | +5.73 | -23.70 |
| F3 | -118.368 | +0.06 | +6.84 | -27.04 |
| F4 | -118.403 | +0.10 | +6.76 | -27.18 |
| F5 | -118.211 | -0.10 | +5.85 | -23.34 |
| F6 | -118.330 | +0.02 | +6.78 | -26.97 |

The Madelung potentials are Ewald sums over point charges at the other nuclei. A higher one binds electrons more tightly, but it leaves out the atom's own charge and the shapes of its neighbours, so it need not follow small shifts. Their energy, E = ½ Σ qV, is -4.05 eV per atom with the Bader charges and -17.61 with the nominal ones.

## Thermal expansion and heat capacity of polymorph S8

The phonons here are calculated in the learned interatomic potential that was used for the structure search.

A harmonic crystal doesn't expand. A real one does because its frequencies change with strain, so that straining it can lower the phonons' free energy at the cost of some elastic energy. Two routes are taken. The first expands to first order about the static structure, which gives every direction. The second finds the least of the free energy over several volumes, which also gives the bulk modulus against temperature, but it keeps the static shape of the cell at each volume. Neither includes the change of frequency that the phonons' own amplitudes bring.

### Polymorph S8

The structure (P1, 42 atoms) was taken from DFT and relaxed again in the learned potential, since phonons need a structure at rest in the forces that are used. Its volume went from 21.660 to 21.449 Å³ per atom, a change of −1.0%, and the furthest that an atom moved within the cell was 0.162 Å. The conventional cell is then a = 5.486, b = 9.384 and c = 18.032 Å, with α = 100.9°, β = 98.6° and γ = 90.1°.

The force constants come from moving each of the 42 atoms of the primitive cell by ±0.02 Å along three axes, in a supercell of 252 atoms whose shortest repeat is 18.8 Å. On a mesh of 12×8×4 wave vectors, which avoids Γ, the frequencies reach 18.16 THz and average 7.40 THz. The lowest is 0.06 THz, so none on this mesh is imaginary.

The softest interpolated modes were calculated again in supercells that hold their wave vectors, which are given in the conventional cell's reciprocal axes.

| q | Atoms in the supercell | Lowest mode as interpolated (THz) | Calculated directly (THz) |
| --- | --- | --- | --- |
| (0, 2/11, −1/11) | 462 | 0.08i | 0.20 |
| (0, 1/6, 0) | 252 | 0.09i | 0.19 |

The mesh's modes are spread as follows, per atom of the crystal. Each mode is divided among the elements by their shares of its kinetic energy.

| Frequency (THz) | All | F | S | Sb | W |
| --- | --- | --- | --- | --- | --- |
| 0.00 to 0.61 | 0.0161 | 0.0014 | 0.0044 | 0.0071 | 0.0032 |
| 0.61 to 1.21 | 0.1415 | 0.0255 | 0.0448 | 0.0625 | 0.0086 |
| 1.21 to 1.82 | 0.1753 | 0.0212 | 0.0658 | 0.0750 | 0.0133 |
| 1.82 to 2.42 | 0.1959 | 0.0318 | 0.0688 | 0.0768 | 0.0185 |
| 2.42 to 3.03 | 0.1546 | 0.0288 | 0.0608 | 0.0423 | 0.0227 |
| 3.03 to 3.63 | 0.1467 | 0.0165 | 0.0637 | 0.0314 | 0.0351 |
| 3.63 to 4.24 | 0.1998 | 0.0188 | 0.0810 | 0.0280 | 0.0719 |
| 4.24 to 4.84 | 0.1948 | 0.0218 | 0.0589 | 0.0225 | 0.0917 |
| 4.84 to 5.45 | 0.0976 | 0.0054 | 0.0178 | 0.0051 | 0.0693 |
| 5.45 to 6.05 | 0.0600 | 0.0046 | 0.0440 | 0.0023 | 0.0091 |
| 6.05 to 6.66 | 0.0779 | 0.0313 | 0.0431 | 0.0035 | 0.0000 |
| 6.66 to 7.26 | 0.0580 | 0.0490 | 0.0055 | 0.0035 | 0.0000 |
| 7.26 to 7.87 | 0.0099 | 0.0053 | 0.0036 | 0.0010 | 0.0000 |
| 7.87 to 8.47 | 0.0397 | 0.0198 | 0.0136 | 0.0062 | 0.0000 |
| 8.47 to 9.08 | 0.0666 | 0.0203 | 0.0378 | 0.0084 | 0.0000 |
| 9.08 to 9.69 | 0.1550 | 0.0021 | 0.1385 | 0.0140 | 0.0004 |
| 9.69 to 10.29 | 0.1668 | 0.0006 | 0.1529 | 0.0116 | 0.0017 |
| 10.29 to 10.90 | 0.3219 | 0.0001 | 0.2842 | 0.0010 | 0.0367 |
| 10.90 to 11.50 | 0.2316 | 0.0003 | 0.2031 | 0.0075 | 0.0207 |
| 11.50 to 12.11 | 0.0377 | 0.0000 | 0.0309 | 0.0000 | 0.0068 |
| 12.11 to 12.71 | 0.1498 | 0.0000 | 0.1351 | 0.0000 | 0.0147 |
| 12.71 to 13.32 | 0.0139 | 0.0000 | 0.0105 | 0.0000 | 0.0034 |
| 13.32 to 13.92 | 0.0506 | 0.0000 | 0.0498 | 0.0001 | 0.0008 |
| 14.53 to 15.13 | 0.0992 | 0.0042 | 0.0945 | 0.0006 | 0.0000 |
| 15.13 to 15.74 | 0.0317 | 0.0274 | 0.0005 | 0.0039 | 0.0000 |
| 15.74 to 16.34 | 0.0476 | 0.0411 | 0.0003 | 0.0062 | 0.0000 |
| 16.34 to 16.95 | 0.0119 | 0.0103 | 0.0000 | 0.0016 | 0.0000 |
| 16.95 to 17.55 | 0.0238 | 0.0206 | 0.0001 | 0.0032 | 0.0000 |
| 17.55 to 18.16 | 0.0238 | 0.0205 | 0.0001 | 0.0032 | 0.0000 |

#### Heat capacity and entropy

With x = hν/kT, a mode adds k·x²eˣ/(eˣ − 1)² to the heat capacity, k[x/(eˣ − 1) − ln(1 − e⁻ˣ)] to the entropy, and hν/2 + kT ln(1 − e⁻ˣ) to the free energy. These are averaged over the mesh, and given per atom. The mean square frequency is 75.21 THz², which corresponds to a Debye temperature of (h/k)·√(5⟨ν²⟩/3) = 537 K.

| T (K) | Free energy (meV) | Energy (meV) | Entropy (k) | Cv (k) | Cv (J/(g K)) |
| --- | --- | --- | --- | --- | --- |
| 0 | 45.89 | 45.89 | 0.0000 | 0.0000 | 0.0000 |
| 30 | 45.70 | 46.29 | 0.2303 | 0.4089 | 0.0526 |
| 40 | 45.44 | 46.72 | 0.3730 | 0.5890 | 0.0757 |
| 50 | 45.05 | 47.30 | 0.5223 | 0.7524 | 0.0967 |
| 75 | 43.52 | 49.31 | 0.8957 | 1.1029 | 0.1417 |
| 100 | 41.20 | 52.02 | 1.2559 | 1.4102 | 0.1812 |
| 125 | 38.12 | 55.36 | 1.6004 | 1.6806 | 0.2160 |
| 150 | 34.32 | 59.23 | 1.9275 | 1.9080 | 0.2452 |
| 200 | 24.70 | 68.23 | 2.5256 | 2.2417 | 0.2881 |
| 250 | 12.66 | 78.38 | 3.0506 | 2.4558 | 0.3156 |
| 300 | −1.50 | 89.28 | 3.5116 | 2.5955 | 0.3336 |
| 350 | −17.52 | 100.68 | 3.9192 | 2.6897 | 0.3457 |
| 400 | −35.21 | 112.42 | 4.2829 | 2.7553 | 0.3541 |
| 450 | −54.38 | 124.40 | 4.6103 | 2.8027 | 0.3602 |
| 500 | −74.89 | 136.55 | 4.9075 | 2.8377 | 0.3647 |
| 600 | −119.49 | 161.23 | 5.4294 | 2.8850 | 0.3708 |
| 700 | −168.25 | 186.23 | 5.8765 | 2.9145 | 0.3746 |
| 800 | −220.61 | 211.43 | 6.2671 | 2.9340 | 0.3771 |
| 900 | −276.14 | 236.78 | 6.6135 | 2.9475 | 0.3788 |
| 1000 | −334.49 | 262.22 | 6.9246 | 2.9573 | 0.3801 |

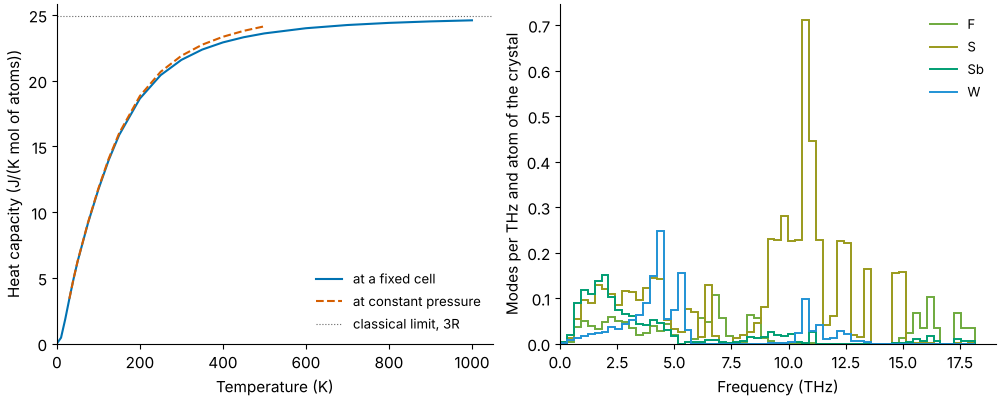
The lattice's heat capacity in S8 (left), and the density of the phonons from which it comes, divided among the elements by their shares of each mode's kinetic energy (right). The curve at constant pressure ends before the strain from warming passes 1.7% in the mean or 3% in one direction.

#### Stiffness

The cell was strained by ±0.6% in each of the six Voigt directions, with shears as engineering strains, and its atoms were relaxed each time. x, y and z are the Cartesian axes in which the conventional cell's unit vectors are a = (1.000, 0.000, −0.002), b = (−0.002, 1.000, −0.006), c = (−0.148, −0.183, 0.972). Stresses are in GPa, and positive in tension.

| Strain | xx | yy | zz | yz | xz | xy | Energy (meV/atom) | Largest shift (Å) |
| --- | --- | --- | --- | --- | --- | --- | --- | --- |
| +xx | 0.705 | 0.139 | 0.029 | 0.000 | 0.000 | 0.011 | 0.287 | 0.016 |
| −xx | −0.738 | −0.144 | −0.030 | 0.000 | 0.001 | −0.013 | 0.294 | 0.017 |
| +yy | 0.141 | 0.665 | 0.056 | 0.003 | −0.004 | 0.010 | 0.269 | 0.022 |
| −yy | −0.141 | −0.695 | −0.059 | −0.003 | 0.004 | −0.011 | 0.279 | 0.023 |
| +zz | 0.029 | 0.055 | 0.143 | 0.004 | −0.002 | −0.007 | 0.061 | 0.031 |
| −zz | −0.030 | −0.060 | −0.157 | −0.004 | 0.003 | 0.005 | 0.064 | 0.026 |
| +yz | 0.000 | 0.003 | 0.003 | 0.021 | 0.000 | 0.001 | 0.010 | 0.026 |
| −yz | 0.001 | −0.003 | −0.005 | −0.020 | 0.001 | −0.002 | 0.008 | 0.027 |
| +xz | 0.001 | −0.004 | −0.003 | 0.000 | 0.042 | −0.010 | 0.019 | 0.015 |
| −xz | 0.001 | 0.004 | 0.002 | 0.000 | −0.040 | 0.010 | 0.016 | 0.015 |
| +xy | 0.009 | 0.010 | −0.007 | 0.002 | −0.009 | 0.230 | 0.092 | 0.031 |
| −xy | −0.015 | −0.012 | 0.005 | −0.001 | 0.010 | −0.231 | 0.093 | 0.030 |

Each column of the stiffness is the difference between two such stresses over 0.012. So C₁₁ = (0.705 − (−0.738))/0.012 = 120.3 GPa. Making the matrix symmetric and giving it the relaxed structure's symmetry changes no entry by more than 0.1 GPa.

| C (GPa) | xx | yy | zz | yz | xz | xy |
| --- | --- | --- | --- | --- | --- | --- |
| xx | 120.3 | 23.5 | 4.9 | 0.0 | 0.0 | 2.0 |
| yy | 23.5 | 113.4 | 9.6 | 0.5 | −0.7 | 1.8 |
| zz | 4.9 | 9.6 | 25.0 | 0.7 | −0.4 | −1.0 |
| yz | 0.0 | 0.5 | 0.7 | 3.4 | −0.1 | 0.3 |
| xz | 0.0 | −0.7 | −0.4 | −0.1 | 6.8 | −1.6 |
| xy | 2.0 | 1.8 | −1.0 | 0.3 | −1.6 | 38.4 |

Its least eigenvalue is 3.4 GPa, so it resists every strain. Its inverse is the compliance S, and one over the sum of S's upper left nine entries is the static bulk modulus under even pressure, 20.9 GPa.

#### Grüneisen parameters

The force constants were calculated again in each of the twelve strained cells. A mode with eigenvector e and angular frequency ω then has γᵢ = −⟨e|∂D/∂εᵢ|e⟩/(2ω²) = −∂ln ω/∂εᵢ, where D is the dynamical matrix, and its volume parameter is the mean of γ along x, y and z. The optical modes at Γ are these. Modes within 0.005 THz share their mean. No separate long-range electric term is added to the phonons, so the splitting of longitudinal from transverse optical modes is missing at Γ and rough near it.

| Mode | THz | Mostly | γ xx | γ yy | γ zz | γ volume |
| --- | --- | --- | --- | --- | --- | --- |
| 4 | 0.31 | W 33% | −2.82 | 1.16 | 5.14 | 1.16 |
| 5 | 0.55 | Sb 39% | 1.15 | 1.85 | 4.78 | 2.59 |
| 6 | 0.66 | Sb 46% | −0.60 | 2.95 | 4.21 | 2.19 |
| 7 | 0.74 | Sb 56% | −1.96 | 0.16 | 5.64 | 1.28 |
| 8 | 0.94 | Sb 40% | 0.34 | 1.04 | 6.82 | 2.74 |
| 9 | 1.03 | F 50% | −3.00 | 2.76 | 9.96 | 3.24 |
| 10 | 1.09 | Sb 38% | 1.28 | 2.22 | 5.44 | 2.98 |
| 11 | 1.20 | Sb 48% | 0.17 | 1.24 | 4.05 | 1.82 |
| 12 | 1.25 | Sb 49% | 0.83 | 2.47 | 3.00 | 2.10 |
| 13 | 1.33 | Sb 53% | 1.10 | 3.32 | 4.16 | 2.86 |
| 14 | 1.43 | S 63% | 0.46 | 0.34 | 1.97 | 0.92 |
| 15 | 1.53 | S 77% | 0.83 | 0.18 | 2.40 | 1.14 |
| 16 | 1.56 | Sb 38% | 1.25 | 1.91 | 3.25 | 2.14 |
| 17 | 1.70 | S 47% | 0.49 | −0.56 | 1.15 | 0.36 |
| 18 | 1.80 | Sb 49% | 1.48 | 0.93 | 2.64 | 1.68 |
| 19 | 1.92 | Sb 47% | 1.49 | 1.27 | 0.97 | 1.25 |
| 20 | 1.95 | Sb 53% | −0.11 | 0.41 | 2.23 | 0.84 |
| 21 | 2.08 | Sb 46% | −0.51 | 0.13 | 2.58 | 0.73 |
| 22 | 2.16 | S 53% | −0.04 | 0.80 | 2.65 | 1.14 |
| 23 | 2.24 | Sb 55% | 1.18 | 0.87 | 3.26 | 1.77 |
| 24 | 2.39 | F 58% | −0.92 | 1.92 | 2.57 | 1.19 |
| 25 | 2.54 | S 41% | 1.28 | 1.70 | 2.16 | 1.71 |
| 26 | 2.64 | Sb 53% | 0.75 | 0.03 | 1.42 | 0.74 |
| 27 | 2.77 | Sb 47% | 1.38 | 1.66 | 1.67 | 1.57 |
| 28 | 2.85 | W 50% | −0.10 | 1.65 | 0.39 | 0.65 |
| 29 | 2.88 | W 55% | −0.10 | 1.74 | 0.48 | 0.71 |
| 30 | 2.90 | S 47% | −0.14 | 1.30 | 0.89 | 0.68 |
| 31 | 3.09 | S 51% | −0.66 | 0.07 | 0.51 | −0.03 |
| 32 | 3.13 | Sb 49% | −0.86 | −0.25 | 0.41 | −0.23 |
| 33 | 3.23 | S 73% | −0.10 | −0.10 | −0.03 | −0.08 |
| 34 | 3.24 | S 65% | −0.53 | 0.20 | 0.41 | 0.03 |
| 35 | 3.55 | S 76% | 0.24 | 0.74 | 2.24 | 1.07 |
| 36 | 3.61 | W 73% | 2.23 | 0.90 | 0.09 | 1.07 |
| 37 | 3.61 | W 75% | 2.30 | 0.91 | 0.06 | 1.09 |
| 38 | 3.69 | S 79% | 0.63 | 0.81 | 2.23 | 1.22 |
| 39 | 3.81 | S 66% | 0.32 | 0.96 | 0.45 | 0.58 |
| 40 | 4.00 | W 71% | 1.66 | 0.90 | 0.09 | 0.89 |
| 41 | 4.02 | F 42% | 0.64 | 1.34 | 1.45 | 1.14 |
| 42 | 4.10 | Sb 40% | 0.03 | 0.81 | 0.26 | 0.37 |
| 43 | 4.22 | S 35% | 0.22 | 0.89 | 0.54 | 0.55 |
| 44 | 4.30 | S 54% | 0.20 | 0.40 | 0.08 | 0.23 |
| 45 | 4.37 | W 89% | 1.36 | 1.27 | 0.05 | 0.89 |
| 46 | 4.38 | W 89% | 1.37 | 1.24 | 0.08 | 0.89 |
| 47 | 4.40 | W 65% | 1.78 | 0.30 | 0.16 | 0.75 |
| 48 | 4.51 | S 63% | 0.57 | 1.39 | 1.52 | 1.16 |
| 49 | 4.58 | W 81% | 1.13 | 1.09 | 0.00 | 0.74 |
| 50 | 4.61 | W 82% | 1.04 | 1.12 | 0.03 | 0.73 |
| 51 | 4.66 | W 85% | 0.04 | 2.95 | 0.03 | 1.01 |
| 52 | 4.67 | W 85% | 0.05 | 2.94 | 0.05 | 1.01 |
| 53 | 4.86 | F 45% | 0.15 | 1.51 | 1.29 | 0.98 |
| 54 | 5.34 | W 88% | 1.79 | 0.41 | 0.05 | 0.75 |
| 55 | 5.45 | S 83% | 0.64 | 0.81 | 0.31 | 0.59 |
| 56 | 5.70 | W 82% | 1.30 | 1.46 | −0.02 | 0.91 |
| 57 | 5.71 | W 83% | 1.31 | 1.48 | 0.01 | 0.93 |
| 58 | 5.76 | S 74% | 0.18 | 0.52 | 0.10 | 0.26 |
| 59 | 6.03 | F 60% | 0.08 | 0.43 | −0.06 | 0.15 |
| 60 | 6.56 | S 88% | 0.49 | 0.96 | 0.26 | 0.57 |
| 61 | 6.63 | S 71% | 0.49 | 0.75 | 0.36 | 0.53 |
| 62 | 6.81 | F 80% | 0.98 | 0.29 | 0.40 | 0.56 |
| 63 | 6.97 | F 85% | 0.85 | 0.51 | 0.14 | 0.50 |
| 64 | 7.29 | F 95% | 0.18 | 0.90 | 0.22 | 0.43 |
| 65 | 7.54 | S 77% | −1.82 | −0.21 | −0.25 | −0.76 |
| 66 | 7.73 | S 79% | −3.14 | −1.02 | −0.24 | −1.47 |
| 67 | 8.32 | F 79% | 0.58 | 0.49 | 0.24 | 0.44 |
| 68 | 8.59 | F 53% | 0.25 | 0.32 | 0.03 | 0.20 |
| 69 | 8.80 | S 64% | 0.50 | −0.26 | 0.05 | 0.10 |
| 70 | 9.00 | S 100% | 0.78 | 0.14 | 0.08 | 0.34 |
| 71 | 9.05 | S 100% | 0.16 | 0.73 | 0.06 | 0.32 |
| 72 | 9.17 | S 78% | 0.19 | 0.63 | 0.02 | 0.28 |
| 73 | 9.34 | S 80% | 0.03 | 0.40 | 0.10 | 0.18 |
| 74 | 9.50 | S 90% | 0.32 | 0.04 | −0.13 | 0.08 |
| 75 | 9.62 | S 90% | 0.35 | 0.30 | −0.04 | 0.20 |
| 76 | 9.66 | S 94% | 0.72 | 0.30 | 0.03 | 0.35 |
| 77 | 9.67 | S 99% | 1.00 | 0.39 | 0.08 | 0.49 |
| 78 | 9.70 | S 85% | 0.11 | 0.52 | 0.02 | 0.22 |
| 79 | 9.79 | S 85% | 0.15 | 0.29 | 0.00 | 0.14 |
| 80 | 9.86 | S 98% | 0.73 | 0.65 | 0.08 | 0.49 |
| 81 | 10.13 | S 82% | −0.03 | 0.05 | −0.04 | −0.01 |
| 82 | 10.34 | S 100% | 1.08 | 0.57 | 0.11 | 0.59 |
| 83 | 10.42 | S 100% | 0.89 | 0.76 | 0.19 | 0.61 |
| 84 | 10.54 | S 80% | 0.61 | 1.03 | 0.04 | 0.56 |
| 85 | 10.58 | S 93% | 0.33 | 1.39 | 0.05 | 0.59 |
| 86 | 10.59 | S 95% | 0.23 | 1.51 | 0.07 | 0.61 |
| 87 | 10.64 | S 94% | 1.20 | 0.45 | 0.09 | 0.58 |
| 88 | 10.65 | S 90% | 1.11 | 0.51 | 0.04 | 0.55 |
| 89 | 10.67 | S 85% | 1.13 | 0.47 | 0.06 | 0.55 |
| 90 | 10.69 | S 96% | 0.97 | 0.74 | 0.11 | 0.61 |
| 91 | 10.71 | S 86% | 0.95 | 0.70 | 0.10 | 0.58 |
| 92 | 10.83 | S 81% | 0.95 | 0.44 | 0.05 | 0.48 |
| 93 | 10.85 | S 94% | 0.97 | 0.74 | 0.06 | 0.59 |
| 94 | 10.87 | S 95% | 0.47 | 1.11 | 0.09 | 0.56 |
| 95 | 10.88 | S 90% | 0.84 | 0.75 | 0.09 | 0.56 |
| 96 | 10.88 | S 91% | 0.84 | 0.75 | 0.09 | 0.56 |
| 97 | 10.94 | S 78% | 0.41 | 0.90 | 0.09 | 0.46 |
| 98 | 11.01 | S 86% | 0.51 | 1.43 | 0.07 | 0.67 |
| 99 | 11.02 | S 87% | 0.51 | 1.43 | 0.07 | 0.67 |
| 100 | 11.03 | S 83% | 0.24 | 0.41 | 0.36 | 0.34 |
| 101 | 11.11 | S 82% | 0.15 | 0.37 | 0.45 | 0.32 |
| 102 | 11.15 | S 83% | 0.94 | 1.13 | 0.05 | 0.71 |
| 103 | 11.16 | S 83% | 0.95 | 1.12 | 0.07 | 0.71 |
| 104 | 11.20 | S 99% | 1.61 | 0.32 | 0.10 | 0.68 |
| 105 | 11.42 | S 82% | 0.98 | 0.85 | 0.09 | 0.64 |
| 106 | 11.86 | S 78% | 0.69 | 0.65 | 0.11 | 0.48 |
| 107 | 11.87 | S 79% | 0.71 | 0.61 | 0.12 | 0.48 |
| 108 | 11.99 | S 89% | 0.24 | 0.42 | 0.11 | 0.26 |
| 109 | 12.05 | S 90% | 0.29 | 0.36 | 0.19 | 0.28 |
| 110 | 12.37 | S 91% | 0.19 | 0.64 | 0.12 | 0.32 |
| 111 | 12.44 | S 92% | 0.32 | 0.45 | 0.11 | 0.29 |
| 112 | 12.50 | S 92% | 0.33 | 0.45 | 0.18 | 0.32 |
| 113 | 12.68 | S 100% | 0.24 | 0.30 | 0.15 | 0.23 |
| 114 | 13.43 | S 76% | 0.53 | 0.57 | 0.08 | 0.39 |
| 115 | 13.45 | S 99% | 0.31 | 0.50 | 0.03 | 0.28 |
| 116 | 13.58 | S 100% | 0.10 | 0.24 | 0.11 | 0.15 |
| 117 | 14.70 | S 99% | 0.13 | 0.36 | −0.02 | 0.16 |
| 118 | 14.73 | S 100% | 0.06 | 0.23 | 0.01 | 0.10 |
| 119 | 14.96 | S 97% | −0.06 | 0.12 | 0.12 | 0.06 |
| 120 | 14.97 | S 100% | −0.07 | 0.10 | 0.13 | 0.06 |
| 121 | 15.11 | F 86% | −0.53 | −0.66 | −0.50 | −0.56 |
| 122 | 15.60 | F 87% | −0.51 | −0.56 | −0.39 | −0.49 |
| 123 | 16.27 | F 87% | −0.29 | −0.35 | −0.49 | −0.38 |
| 124 | 16.41 | F 86% | −0.11 | −0.55 | −0.48 | −0.38 |
| 125 | 17.32 | F 86% | −0.32 | −0.27 | −0.42 | −0.34 |
| 126 | 18.17 | F 85% | −0.12 | −0.28 | −0.32 | −0.24 |

Over the whole mesh, with the branches numbered by frequency at each wave vector:

| Branch | Range (THz) | Mean γ | Its standard deviation | Heat capacity at 300 K (k) | Mostly |
| --- | --- | --- | --- | --- | --- |
| 1 | 0.06 to 0.80 | 1.54 | 1.33 | 0.994 | Sb 45% |
| 2 | 0.26 to 0.99 | 1.71 | 0.76 | 0.999 | Sb 48% |
| 3 | 0.34 to 1.05 | 1.23 | 0.58 | 0.998 | Sb 47% |
| 4 | 0.51 to 1.15 | 1.57 | 0.50 | 0.998 | Sb 48% |
| 5 | 0.59 to 1.23 | 1.67 | 0.42 | 0.998 | Sb 46% |
| 6 | 0.69 to 1.35 | 1.57 | 0.41 | 0.997 | Sb 42% |
| 7 | 0.76 to 1.52 | 1.69 | 0.42 | 0.997 | Sb 45% |
| 8 | 0.86 to 1.61 | 1.74 | 0.46 | 0.996 | Sb 43% |
| 9 | 0.98 to 1.66 | 1.80 | 0.44 | 0.996 | Sb 40% |
| 10 | 1.04 to 1.77 | 1.74 | 0.49 | 0.995 | S 41% |
| 11 | 1.16 to 1.82 | 1.70 | 0.35 | 0.995 | Sb 43% |
| 12 | 1.24 to 1.89 | 1.56 | 0.35 | 0.994 | Sb 41% |
| 13 | 1.35 to 1.97 | 1.63 | 0.43 | 0.994 | Sb 44% |
| 14 | 1.44 to 2.01 | 1.40 | 0.21 | 0.993 | Sb 44% |
| 15 | 1.52 to 2.09 | 1.24 | 0.20 | 0.993 | Sb 43% |
| 16 | 1.55 to 2.17 | 1.18 | 0.28 | 0.992 | Sb 44% |
| 17 | 1.70 to 2.29 | 1.24 | 0.37 | 0.992 | Sb 40% |
| 18 | 1.80 to 2.34 | 1.50 | 0.30 | 0.991 | Sb 43% |
| 19 | 1.88 to 2.38 | 1.51 | 0.31 | 0.990 | Sb 45% |
| 20 | 1.95 to 2.58 | 1.37 | 0.36 | 0.990 | Sb 35% |
| 21 | 1.98 to 2.64 | 1.31 | 0.36 | 0.989 | S 38% |
| 22 | 2.06 to 2.78 | 1.40 | 0.42 | 0.988 | S 35% |
| 23 | 2.22 to 2.81 | 1.37 | 0.32 | 0.987 | S 37% |
| 24 | 2.26 to 2.88 | 1.26 | 0.30 | 0.986 | S 41% |
| 25 | 2.33 to 2.98 | 1.47 | 0.39 | 0.985 | S 37% |
| 26 | 2.42 to 3.01 | 1.31 | 0.32 | 0.984 | S 38% |
| 27 | 2.55 to 3.10 | 1.18 | 0.29 | 0.983 | S 42% |
| 28 | 2.58 to 3.18 | 1.06 | 0.26 | 0.982 | S 42% |
| 29 | 2.64 to 3.26 | 1.08 | 0.24 | 0.981 | S 40% |
| 30 | 2.78 to 3.34 | 0.87 | 0.34 | 0.980 | S 46% |
| 31 | 2.87 to 3.37 | 0.88 | 0.33 | 0.979 | S 42% |
| 32 | 2.98 to 3.48 | 0.87 | 0.35 | 0.978 | S 47% |
| 33 | 3.21 to 3.62 | 0.71 | 0.42 | 0.976 | S 45% |
| 34 | 3.24 to 3.66 | 0.75 | 0.51 | 0.975 | S 44% |
| 35 | 3.38 to 3.76 | 0.96 | 0.33 | 0.973 | W 41% |
| 36 | 3.54 to 3.83 | 1.00 | 0.24 | 0.972 | S 49% |
| 37 | 3.64 to 3.96 | 1.10 | 0.20 | 0.970 | S 51% |
| 38 | 3.66 to 4.00 | 0.98 | 0.18 | 0.969 | S 40% |
| 39 | 3.68 to 4.12 | 0.89 | 0.15 | 0.968 | W 41% |
| 40 | 3.74 to 4.15 | 0.91 | 0.18 | 0.967 | S 41% |
| 41 | 3.96 to 4.18 | 0.89 | 0.26 | 0.966 | S 38% |
| 42 | 4.00 to 4.24 | 0.76 | 0.23 | 0.964 | S 38% |
| 43 | 4.11 to 4.33 | 0.76 | 0.14 | 0.963 | W 46% |
| 44 | 4.11 to 4.40 | 0.70 | 0.22 | 0.962 | W 38% |
| 45 | 4.12 to 4.41 | 0.71 | 0.20 | 0.961 | W 49% |
| 46 | 4.23 to 4.46 | 0.72 | 0.24 | 0.960 | W 53% |
| 47 | 4.31 to 4.47 | 0.75 | 0.16 | 0.960 | W 56% |
| 48 | 4.36 to 4.52 | 0.81 | 0.15 | 0.959 | W 59% |
| 49 | 4.41 to 4.60 | 0.86 | 0.18 | 0.958 | W 63% |
| 50 | 4.48 to 4.74 | 0.83 | 0.13 | 0.957 | W 34% |
| 51 | 4.53 to 4.89 | 0.93 | 0.12 | 0.955 | W 32% |
| 52 | 4.69 to 5.00 | 0.88 | 0.09 | 0.951 | S 33% |
| 53 | 4.81 to 5.20 | 0.88 | 0.07 | 0.948 | W 68% |
| 54 | 4.91 to 5.34 | 0.82 | 0.08 | 0.945 | W 75% |
| 55 | 5.19 to 5.50 | 0.81 | 0.09 | 0.941 | W 68% |
| 56 | 5.26 to 5.68 | 0.85 | 0.04 | 0.940 | W 84% |
| 57 | 5.47 to 5.69 | 0.81 | 0.06 | 0.937 | S 76% |
| 58 | 5.76 to 5.89 | 0.29 | 0.02 | 0.930 | S 85% |
| 59 | 6.03 to 6.34 | 0.31 | 0.10 | 0.922 | F 74% |
| 60 | 6.43 to 6.58 | 0.52 | 0.06 | 0.914 | S 76% |
| 61 | 6.51 to 6.63 | 0.54 | 0.02 | 0.913 | S 68% |
| 62 | 6.60 to 6.81 | 0.50 | 0.04 | 0.909 | F 65% |
| 63 | 6.75 to 7.00 | 0.42 | 0.10 | 0.905 | F 83% |
| 64 | 6.87 to 7.29 | 0.40 | 0.04 | 0.899 | F 93% |
| 65 | 7.60 to 8.32 | 0.14 | 0.39 | 0.870 | F 56% |
| 66 | 7.77 to 8.61 | −0.13 | 0.51 | 0.863 | S 44% |
| 67 | 8.22 to 8.84 | 0.03 | 0.23 | 0.857 | S 55% |
| 68 | 8.60 to 8.93 | 0.19 | 0.03 | 0.850 | S 55% |
| 69 | 8.80 to 9.15 | 0.10 | 0.07 | 0.844 | S 74% |
| 70 | 9.02 to 9.30 | 0.18 | 0.14 | 0.839 | S 89% |
| 71 | 9.07 to 9.40 | 0.26 | 0.10 | 0.835 | S 90% |
| 72 | 9.17 to 9.49 | 0.25 | 0.12 | 0.833 | S 90% |
| 73 | 9.32 to 9.60 | 0.20 | 0.16 | 0.830 | S 90% |
| 74 | 9.36 to 9.67 | 0.27 | 0.19 | 0.828 | S 92% |
| 75 | 9.41 to 9.78 | 0.39 | 0.11 | 0.824 | S 94% |
| 76 | 9.60 to 9.87 | 0.26 | 0.14 | 0.821 | S 88% |
| 77 | 9.66 to 9.92 | 0.34 | 0.15 | 0.819 | S 91% |
| 78 | 9.70 to 9.96 | 0.45 | 0.13 | 0.817 | S 96% |
| 79 | 9.77 to 10.04 | 0.40 | 0.17 | 0.814 | S 94% |
| 80 | 9.86 to 10.16 | 0.30 | 0.20 | 0.810 | S 90% |
| 81 | 10.03 to 10.21 | 0.30 | 0.23 | 0.807 | S 90% |
| 82 | 10.09 to 10.37 | 0.36 | 0.23 | 0.804 | S 91% |
| 83 | 10.12 to 10.45 | 0.48 | 0.20 | 0.800 | S 94% |
| 84 | 10.21 to 10.58 | 0.49 | 0.17 | 0.797 | S 92% |
| 85 | 10.50 to 10.62 | 0.57 | 0.02 | 0.793 | S 85% |
| 86 | 10.52 to 10.64 | 0.57 | 0.02 | 0.791 | S 85% |
| 87 | 10.53 to 10.66 | 0.57 | 0.02 | 0.790 | S 87% |
| 88 | 10.60 to 10.69 | 0.57 | 0.03 | 0.789 | S 87% |
| 89 | 10.65 to 10.71 | 0.54 | 0.03 | 0.788 | S 85% |
| 90 | 10.68 to 10.76 | 0.56 | 0.04 | 0.788 | S 89% |
| 91 | 10.70 to 10.78 | 0.58 | 0.04 | 0.787 | S 89% |
| 92 | 10.72 to 10.83 | 0.57 | 0.05 | 0.786 | S 89% |
| 93 | 10.74 to 10.85 | 0.54 | 0.06 | 0.784 | S 87% |
| 94 | 10.75 to 10.87 | 0.54 | 0.05 | 0.783 | S 89% |
| 95 | 10.81 to 10.90 | 0.52 | 0.05 | 0.782 | S 89% |
| 96 | 10.83 to 10.95 | 0.53 | 0.05 | 0.781 | S 89% |
| 97 | 10.85 to 11.04 | 0.55 | 0.09 | 0.779 | S 90% |
| 98 | 10.86 to 11.06 | 0.49 | 0.12 | 0.778 | S 89% |
| 99 | 10.96 to 11.10 | 0.48 | 0.16 | 0.776 | S 88% |
| 100 | 11.06 to 11.16 | 0.53 | 0.13 | 0.774 | S 90% |
| 101 | 11.10 to 11.28 | 0.53 | 0.12 | 0.772 | S 90% |
| 102 | 11.12 to 11.33 | 0.59 | 0.11 | 0.771 | S 90% |
| 103 | 11.15 to 11.44 | 0.65 | 0.04 | 0.769 | S 87% |
| 104 | 11.16 to 11.47 | 0.65 | 0.03 | 0.767 | S 85% |
| 105 | 11.26 to 11.68 | 0.60 | 0.05 | 0.764 | S 81% |
| 106 | 11.30 to 11.81 | 0.56 | 0.06 | 0.759 | S 80% |
| 107 | 11.74 to 12.22 | 0.38 | 0.11 | 0.742 | S 84% |
| 108 | 12.02 to 12.29 | 0.31 | 0.06 | 0.736 | S 88% |
| 109 | 12.05 to 12.33 | 0.32 | 0.05 | 0.733 | S 88% |
| 110 | 12.25 to 12.41 | 0.32 | 0.02 | 0.729 | S 90% |
| 111 | 12.39 to 12.57 | 0.33 | 0.04 | 0.726 | S 90% |
| 112 | 12.42 to 12.63 | 0.31 | 0.03 | 0.724 | S 92% |
| 113 | 12.48 to 12.83 | 0.29 | 0.06 | 0.720 | S 93% |
| 114 | 12.52 to 13.41 | 0.39 | 0.05 | 0.709 | S 80% |
| 115 | 13.44 to 13.45 | 0.28 | 0.00 | 0.690 | S 100% |
| 116 | 13.57 to 13.58 | 0.15 | 0.00 | 0.685 | S 100% |
| 117 | 14.66 to 14.70 | 0.15 | 0.00 | 0.644 | S 99% |
| 118 | 14.69 to 14.73 | 0.08 | 0.01 | 0.643 | S 99% |
| 119 | 14.92 to 14.96 | 0.06 | 0.01 | 0.634 | S 99% |
| 120 | 14.93 to 14.97 | 0.05 | 0.01 | 0.634 | S 99% |
| 121 | 15.11 to 15.75 | −0.51 | 0.02 | 0.616 | F 86% |
| 122 | 15.60 to 15.87 | −0.47 | 0.02 | 0.605 | F 87% |
| 123 | 16.04 to 16.26 | −0.41 | 0.01 | 0.590 | F 86% |
| 124 | 16.20 to 16.47 | −0.41 | 0.03 | 0.583 | F 86% |
| 125 | 17.32 to 17.51 | −0.32 | 0.01 | 0.544 | F 86% |
| 126 | 17.58 to 18.16 | −0.28 | 0.03 | 0.527 | F 86% |

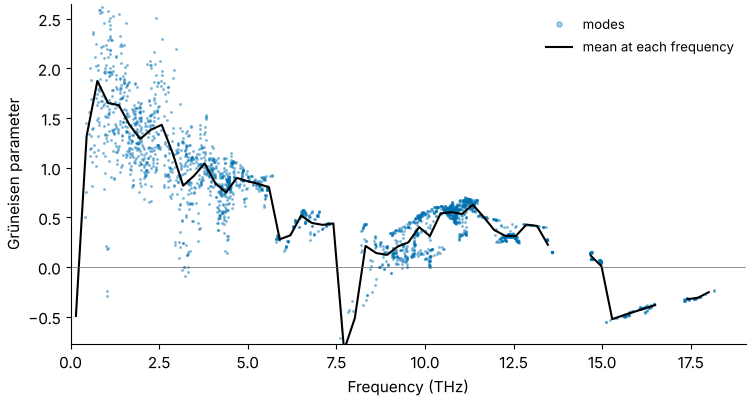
The volume Grüneisen parameters of 2,500 modes of S8 picked at random from the mesh, of which 12 lie outside the plot. A positive one softens as the crystal swells. Modes with a negative one hold 4.7% of the heat capacity at 300 K.

#### Expansion to first order

Warming at a fixed cell builds up a thermal pressure, positive in compression, whose slope with temperature is Σ c·γᵢ/V over the modes, where c is a mode's heat capacity. Letting the cell yield turns that into α = S·Σ c·γ/V. At 300 K, Cv = 2.5955 k per atom and V = 21.449 Å³ per atom, so Cv/V = 1.6707 MPa/K.

| Direction | γ, weighted by heat capacity | Thermal pressure's slope (MPa/K) | α (10⁻⁶/K) |
| --- | --- | --- | --- |
| xx | 0.768 | 1.282 | 7.62 |
| yy | 0.765 | 1.279 | 5.95 |
| zz | 0.728 | 1.217 | 45.90 |
| yz | −0.077 | −0.128 | −47.94 |
| xz | −0.067 | −0.112 | −13.82 |
| xy | −0.011 | −0.018 | −0.18 |

The first three add up to a volume coefficient of 59.5×10⁻⁶/K, and the shears are engineering strains. The tensor's principal values are −6.0, 7.5, 57.9×10⁻⁶/K. Zero-point motion alone swells the static cell by 0.42% in volume. The heat capacity at constant pressure adds T·V·α·C·α, which is 0.0377 k per atom at 300 K.

| T (K) | γ = αBV/Cv | α along a (10⁻⁶/K) | along b | along c | α volume | Volume over the static one (%) | Cp (J/(K mol of atoms)) |
| --- | --- | --- | --- | --- | --- | --- | --- |
| 30 | 2.078 | 1.15 | 0.17 | 29.39 | 26.12 | 0.455 | 3.407 |
| 40 | 1.829 | 1.98 | 0.55 | 36.19 | 33.11 | 0.485 | 4.912 |
| 50 | 1.652 | 2.70 | 1.00 | 40.79 | 38.20 | 0.521 | 6.280 |
| 75 | 1.359 | 4.01 | 2.11 | 47.21 | 46.05 | 0.627 | 9.219 |
| 100 | 1.165 | 4.94 | 3.08 | 50.27 | 50.48 | 0.748 | 11.802 |
| 125 | 1.032 | 5.66 | 3.89 | 51.91 | 53.32 | 0.878 | 14.080 |
| 150 | 0.942 | 6.21 | 4.53 | 52.84 | 55.24 | 1.014 | 16.001 |
| 200 | 0.835 | 6.94 | 5.40 | 53.73 | 57.55 | 1.297 | 18.835 |
| 250 | 0.779 | 7.38 | 5.93 | 54.08 | 58.77 | 1.588 | 20.675 |
| 300 | 0.746 | 7.64 | 6.25 | 54.23 | 59.47 | 1.884 | 21.894 |
| 350 | 0.725 | 7.82 | 6.47 | 54.30 | 59.90 | 2.182 | 22.734 |
| 400 | 0.711 | 7.93 | 6.61 | 54.34 | 60.19 | 2.482 | 23.337 |
| 450 | 0.701 | 8.02 | 6.72 | 54.36 | 60.38 | 2.784 | 23.787 |
| 500 | 0.694 | 8.08 | 6.79 | 54.37 | 60.52 | 3.086 | 24.135 |

Under 30 K the mesh is too coarse for the few modes that count. By 600 K the strain from warming has passed 1.7% in the mean or 3% in one direction, and a theory of first order gives no value.

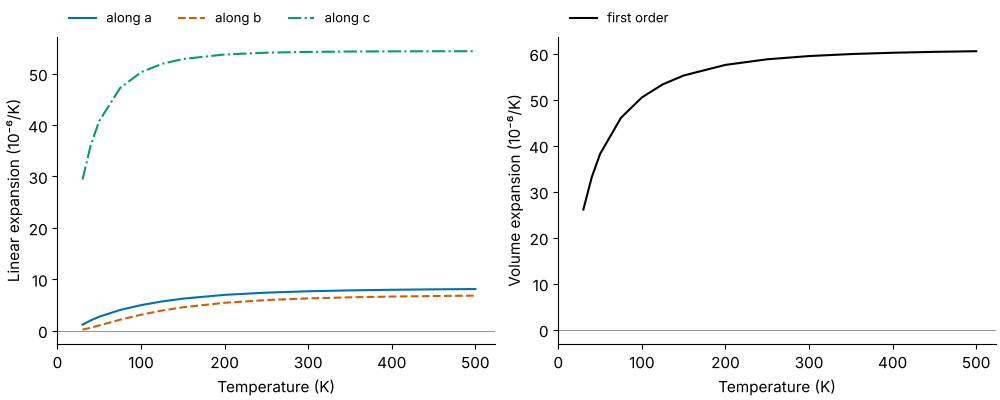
The coefficients of thermal expansion of S8, along the conventional cell's axes to first order (left) and of its volume (right). The first-order curves end before the strain from warming passes 1.7% in the mean or 3% in one direction.

#### The quasi-harmonic approximation over volume

At each of these volumes the cell's shape and the atoms were relaxed in the static potential, and the phonons were calculated again. Energies are in meV per atom, the static one being measured from the static minimum.

| Change (%) | Volume (Å³/atom) | Static energy | Static pressure (GPa) | Lowest mode (THz) | Mean (THz) | Phonons' free energy at 0 K | 300 K | 600 K | 900 K | In the fit |
| --- | --- | --- | --- | --- | --- | --- | --- | --- | --- | --- |
| −3.5 | 20.699 | 1.96 | 0.892 | 0.15 | 7.480 | 46.40 | 0.57 | −115.45 | −270.11 | no |
| −2.0 | 21.021 | 0.60 | 0.468 | 0.13 | 7.443 | 46.17 | −0.30 | −117.16 | −272.65 | no |
| −1.0 | 21.235 | 0.15 | 0.221 | 0.10 | 7.419 | 46.02 | −0.93 | −118.38 | −274.47 | no |
| 0.0 | 21.449 | 0.00 | 0.000 | 0.06 | 7.398 | 45.89 | −1.50 | −119.49 | −276.14 | no |
| 1.0 | 21.664 | 0.14 | −0.198 | 0.09i | 7.378 | 45.77 | −2.08 | −120.64 | −277.85 | no |
| 2.0 | 21.878 | 0.52 | −0.370 | 0.11i | 7.359 | 45.65 | −2.64 | −121.73 | −279.48 | no |
| 3.5 | 22.200 | 1.48 | −0.578 | 0.12i | 7.338 | 45.52 | −3.40 | −123.22 | −281.69 | no |
| 5.0 | 22.522 | 2.81 | −0.739 | 0.11i | 7.320 | 45.41 | −4.18 | −124.78 | −284.03 | no |
| 7.0 | 22.951 | 5.02 | −0.903 | 0.15i | 7.300 | 45.28 | −5.05 | −126.49 | −286.57 | no |
| 9.5 | 23.487 | 8.30 | −1.043 | 0.25i | 7.284 | 45.18 | −5.80 | −127.93 | −288.67 | no |

Modes that are imaginary or under 0.1 THz are left out of the sums, and take their entropy with them. So the fit uses the longest run of volumes round the static one in which a real lowest mode keeps a third of its frequency, the share that is left out changes by under 0.05%, the cell relaxed, and the results lie on smooth curves.

Fewer than five volumes remain, or the least free energy lies outside them even at 0 K, so this route gives no value.

#### Error bars

The first-order calculation was repeated with a supercell of 168 atoms, a mesh of 10×6×2 and strains of ±1.0%. Its lowest mode is 0.49i THz. At 300 K the two runs give the following.

| Run | α along a (10⁻⁶/K) | along b | along c | α volume | γ = αBV/Cv | Static B (GPa) | Cp (J/(K mol of atoms)) | Entropy (J/(K mol of atoms)) |
| --- | --- | --- | --- | --- | --- | --- | --- | --- |
| Main | 7.64 | 6.25 | 54.23 | 59.47 | 0.75 | 20.94 | 21.89 | 29.20 |
| Repeated | 8.91 | 4.77 | 66.79 | 70.37 | 0.89 | 20.99 | 21.98 | 29.12 |

The potential was tested against r²SCAN+rVV10 in a cell of 42 atoms of S8, at rest and with every atom moved at random by about 0.06 Å along each axis, one way and then the opposite way. The part of the forces that changes sign is harmonic, and the part that keeps its sign is anharmonic.

| Part | DFT's rms force (eV/Å) | The potential's over DFT's, by least squares | Rms miss |
| --- | --- | --- | --- |
| Harmonic | 1.0660 | 1.02 | 4% |
| Anharmonic | 0.2209 | 1.00 | 4% |

Scaling each set of constants to match DFT gives a further row. The expansion goes as the cubic constants over the square of the harmonic ones, γ as their plain ratio, B as the harmonic ones, and the entropy as −1.5R times their logarithm.

| Value | Source | Arithmetic | Change |
| --- | --- | --- | --- |
| Volume expansion, first order (10⁻⁶/K) | supercell, mesh and strain | 70.37 − 59.47 | 10.90 |
| Volume expansion, first order (10⁻⁶/K) | the potential against DFT | 59.47 × (1.02²/1.00 − 1) | 2.40 |
| Grüneisen parameter, αBV/Cv | supercell, mesh and strain | 0.89 − 0.75 | 0.14 |
| Grüneisen parameter, αBV/Cv | the potential against DFT | 0.75 × (1.02/1.00 − 1) | 0.02 |
| Cp (J/(K mol of atoms)) | supercell, mesh and strain | 21.98 − 21.89 | 0.09 |
| Cp (J/(K mol of atoms)) | the expansion's bar | 2 × 11.16/71.42 × 0.31, which is Cp − Cv; 71.42 is the sum of the principal expansions without their signs | 0.10 |
| Vibrational entropy (J/(K mol of atoms)) | supercell, mesh and strain | 29.12 − 29.20 | −0.08 |
| Vibrational entropy (J/(K mol of atoms)) | the potential against DFT | 1.5R × ln 1.02 | 0.25 |
| Static bulk modulus (GPa) | supercell, mesh and strain | 20.99 − 20.94 | 0.05 |
| Static bulk modulus (GPa) | the potential against DFT | 20.94 × (1/1.02 − 1) | −0.41 |

A value's bar is the root of the sum of the squares of its changes, and at least one in the last place that is printed.

### The polymorph's values

| At 300 K | Value | Error bar | The bar covers |
| --- | --- | --- | --- |
| Volume expansion, first order (10⁻⁶/K) | 59.5 | ±11.2 | supercell, mesh and strain; the potential against DFT |
| Grüneisen parameter, αBV/Cv | 0.75 | ±0.14 | supercell, mesh and strain; the potential against DFT |
| Cp (J/(K mol of atoms)) | 21.89 | ±0.13 | supercell, mesh and strain; the expansion's bar |
| Vibrational entropy (J/(K mol of atoms)) | 29.20 | ±0.26 | supercell, mesh and strain; the potential against DFT |
| Static bulk modulus (GPa) | 20.9 | ±0.4 | supercell, mesh and strain; the potential against DFT |
| Cp (J/(g K)) | 0.338 | ±0.002 | supercell, mesh and strain; the expansion's bar |
| Debye temperature of the hot limit, from the mean square frequency (K) | 537 | not calculated | nothing |

The linear expansion of S8 at 300 K, to first order and in 10⁻⁶/K, is:

| Run | Along a | Along b | Along c | Least principal value | Middle | Greatest |
| --- | --- | --- | --- | --- | --- | --- |
| Main | 7.6 | 6.3 | 54.2 | −6.0 | 7.5 | 57.9 |
| Repeated with other settings | 8.9 | 4.8 | 66.8 | −10.2 | 8.6 | 72.0 |

As a test, six supercells were drawn from the harmonic phonons' own distribution of displacements, with zero-point motion. This is the rms force that the harmonic constants miss in them, as a share of the whole, at the first of 100, 300 and 600 K where it passes 40%. A large share need not shift an element's mean frequency much.

| T (K) | All atoms of S8 | F | S | Sb | W |
| --- | --- | --- | --- | --- | --- |
| 300 | 32% | 57% | 28% | 42% | 14% |
| 600 | 48% | 76% | 37% | 72% | 17% |

No bar covers anharmonicity beyond the quasi-harmonic level or the functional's error. The test against DFT enters only as overall ratios of the forces in a fixed cell, and strains nothing, so the potential's error can be far over these bars, most of all in the bulk modulus. For S8 the route over volume gave too little to compare with, so the expansion's bar lacks the two theories' difference, which may be its largest part. With the force constants interpolated between the supercell's own wave vectors, S8 has imaginary modes down to 0.09i THz, which are left out of any sum that meets them. At q = (0, 1/6, 0) in the conventional cell's reciprocal axes, interpolation gives 0.09i THz, and a supercell that holds that wave vector gives 0.19 THz. So that mode is an artefact of the interpolation. In S8 48% of the rms force at 600 K isn't harmonic, so its values at that temperature and above are rough. For F in S8 57% of the rms force isn't harmonic at 300 K, so that element's motion is rough from there. No separate long-range electric term is added to the phonons, so the splitting of longitudinal from transverse optical modes is missing at Γ and rough near it. Values above room temperature assume that the phase survives.

## Thermal conductivity of the lattice of polymorph S8

The phonons here are calculated in the learned interatomic potential that was used for the structure search.

Phonons carry heat in two ways. Each mode travels as a particle until it is scattered, which gives κ = Σ c·v·v·τ/V from its heat capacity c, group velocity v and lifetime τ. Where branches lie closer together than their widths, heat also passes between them like a wave. That second part, the coherence, comes from the terms of the Green–Kubo formula that join two different branches at one wave vector, each weighted by a Lorentzian of their difference in frequency with the sum of their widths. It is negligible in simple crystals, but its share grows with temperature, and it can dominate in large or soft cells. Both need the modes' widths, and so the cubic part of the energy.

### Polymorph S8

The structure (42 atoms in the primitive cell) is at rest in the potential, and its harmonic constants come from a supercell of 252 atoms.

#### How anharmonic it is

Six supercells were drawn at each temperature from the harmonic phonons' own distribution of displacements, with zero-point motion and without modes under 0.3 THz. The measure is the rms of the force that the harmonic constants miss, over the rms of the whole force. Perturbation theory is taken here to be rough where that passes 0.4.

| T (K) | All atoms | F | S | Sb | W |
| --- | --- | --- | --- | --- | --- |
| 100 | 0.191 | 0.284 | 0.178 | 0.249 | 0.108 |
| 300 | 0.323 | 0.574 | 0.283 | 0.419 | 0.139 |
| 600 | 0.476 | 0.760 | 0.370 | 0.718 | 0.174 |

#### Third-order force constants

Each atom of the primitive cell was moved by ±0.03 Å along each axis, together with each atom within 6.17 Å of it, in a supercell of 168 atoms. That took 68,400 supercells. From the force F on a third atom, Φ = −[F(+,+) − F(+,−) − F(−,+) + F(−,−)]/(4h²), where h is the step. The constants were kept for the 43,056 ordered sets of three atoms, the first in the primitive cell, that all lie within that range of one another. They should not depend on the order of the three, and averaging over the orders changed them by 1.13%. They should also sum to zero over any one atom, since moving the whole crystal costs nothing. The cut-off breaks that rule slightly, and restoring it changed them by 1.01%.

#### Widths

A mode decays into two others, or merges with one, at a rate given by the golden rule, and its width is that rate over 2π. The sum runs over a mesh of 120 wave vectors, of which 61 are distinct, with tetrahedra for the conservation of energy. Natural isotopes add a width that doesn't depend on temperature. Widths here are full widths in THz, and a lifetime is τ = 1/(2π × width). These are the optical modes at Γ. The rule fails for a mode that is wider than its frequency, and overstates the isotopes' width in a flat branch. No separate long-range electric term is added to the phonons, so the splitting of longitudinal from transverse optical modes is missing at Γ and rough near it.

| Mode | THz | Width at 100 K | 300 K | 600 K | From isotopes | Lifetime at 300 K (ps) |
| --- | --- | --- | --- | --- | --- | --- |
| 4 | 0.31 | 0.0044 | 0.0137 | 0.0275 | 0.0000 | 11.6 |
| 5 | 0.55 | 0.0138 | 0.0431 | 0.0865 | 0.0000 | 3.69 |
| 6 | 0.66 | 0.0198 | 0.0619 | 0.1244 | 0.0000 | 2.57 |
| 7 | 0.74 | 0.0313 | 0.0979 | 0.1966 | 0.0000 | 1.63 |
| 8 | 0.94 | 0.0713 | 0.2248 | 0.4521 | 0.0000 | 0.708 |
| 9 | 1.03 | 0.0793 | 0.2505 | 0.5038 | 0.0000 | 0.635 |
| 10 | 1.09 | 0.0220 | 0.0693 | 0.1392 | 0.0000 | 2.30 |
| 11 | 1.20 | 0.0610 | 0.1930 | 0.3884 | 0.0000 | 0.824 |
| 12 | 1.25 | 0.0512 | 0.1611 | 0.3241 | 0.0000 | 0.988 |
| 13 | 1.33 | 0.0606 | 0.1904 | 0.3829 | 0.0001 | 0.835 |
| 14 | 1.43 | 0.0564 | 0.1752 | 0.3517 | 0.0001 | 0.908 |
| 15 | 1.53 | 0.0645 | 0.1986 | 0.3985 | 0.0002 | 0.800 |
| 16 | 1.56 | 0.1254 | 0.3932 | 0.7903 | 0.0001 | 0.405 |
| 17 | 1.70 | 0.0621 | 0.1923 | 0.3861 | 0.0001 | 0.827 |
| 18 | 1.80 | 0.1095 | 0.3361 | 0.6741 | 0.0001 | 0.473 |
| 19 | 1.92 | 0.0839 | 0.2633 | 0.5295 | 0.0001 | 0.604 |
| 20 | 1.95 | 0.0398 | 0.1255 | 0.2525 | 0.0004 | 1.26 |
| 21 | 2.08 | 0.1040 | 0.3185 | 0.6387 | 0.0003 | 0.499 |
| 22 | 2.16 | 0.0617 | 0.1924 | 0.3867 | 0.0004 | 0.825 |
| 23 | 2.24 | 0.0830 | 0.2594 | 0.5215 | 0.0003 | 0.613 |
| 24 | 2.39 | 0.0933 | 0.2891 | 0.5805 | 0.0001 | 0.550 |
| 25 | 2.54 | 0.0923 | 0.2820 | 0.5654 | 0.0003 | 0.564 |
| 26 | 2.64 | 0.0608 | 0.1876 | 0.3767 | 0.0003 | 0.847 |
| 27 | 2.77 | 0.1504 | 0.4619 | 0.9268 | 0.0001 | 0.344 |
| 28 | 2.85 | 0.0273 | 0.0863 | 0.1741 | 0.0002 | 1.84 |
| 29 | 2.88 | 0.0202 | 0.0638 | 0.1287 | 0.0002 | 2.49 |
| 30 | 2.90 | 0.0427 | 0.1313 | 0.2638 | 0.0002 | 1.21 |
| 31 | 3.09 | 0.0593 | 0.1818 | 0.3648 | 0.0005 | 0.873 |
| 32 | 3.13 | 0.0650 | 0.1957 | 0.3919 | 0.0005 | 0.811 |
| 33 | 3.23 | 0.0545 | 0.1647 | 0.3299 | 0.0004 | 0.964 |
| 34 | 3.24 | 0.0568 | 0.1745 | 0.3502 | 0.0010 | 0.907 |
| 35 | 3.55 | 0.0732 | 0.2295 | 0.4623 | 0.0013 | 0.690 |
| 36 | 3.61 | 0.0056 | 0.0169 | 0.0338 | 0.0007 | 9.05 |
| 37 | 3.61 | 0.0027 | 0.0081 | 0.0163 | 0.0004 | 18.7 |
| 38 | 3.69 | 0.0882 | 0.2714 | 0.5449 | 0.0019 | 0.582 |
| 39 | 3.81 | 0.0610 | 0.1854 | 0.3722 | 0.0003 | 0.857 |
| 40 | 4.00 | 0.0083 | 0.0248 | 0.0496 | 0.0005 | 6.31 |
| 41 | 4.02 | 0.1179 | 0.3536 | 0.7081 | 0.0006 | 0.449 |
| 42 | 4.10 | 0.0897 | 0.2743 | 0.5507 | 0.0005 | 0.579 |
| 43 | 4.22 | 0.0834 | 0.2691 | 0.5442 | 0.0007 | 0.590 |
| 44 | 4.30 | 0.0338 | 0.1099 | 0.2228 | 0.0014 | 1.43 |
| 45 | 4.37 | 0.0015 | 0.0045 | 0.0091 | 0.0012 | 28.0 |
| 46 | 4.38 | 0.0014 | 0.0045 | 0.0090 | 0.0012 | 28.2 |
| 47 | 4.40 | 0.0074 | 0.0232 | 0.0468 | 0.0028 | 6.13 |
| 48 | 4.51 | 0.1028 | 0.3095 | 0.6203 | 0.0017 | 0.511 |
| 49 | 4.58 | 0.0014 | 0.0049 | 0.0100 | 0.0004 | 30.1 |
| 50 | 4.61 | 0.0016 | 0.0056 | 0.0115 | 0.0002 | 27.4 |
| 51 | 4.66 | 0.0013 | 0.0037 | 0.0073 | 0.0003 | 39.6 |
| 52 | 4.67 | 0.0013 | 0.0036 | 0.0072 | 0.0002 | 41.5 |
| 53 | 4.86 | 0.1124 | 0.3376 | 0.6765 | 0.0010 | 0.470 |
| 54 | 5.34 | 0.0045 | 0.0164 | 0.0337 | 0.0016 | 8.82 |
| 55 | 5.45 | 0.0940 | 0.2862 | 0.5755 | 0.0017 | 0.553 |
| 56 | 5.70 | 0.0037 | 0.0129 | 0.0264 | 0.0000 | 12.4 |
| 57 | 5.71 | 0.0034 | 0.0127 | 0.0264 | 0.0000 | 12.5 |
| 58 | 5.76 | 0.0766 | 0.2338 | 0.4701 | 0.0000 | 0.681 |
| 59 | 6.03 | 0.0959 | 0.3010 | 0.6065 | 0.0000 | 0.529 |
| 60 | 6.56 | 0.0696 | 0.2003 | 0.3995 | 0.0322 | 0.685 |
| 61 | 6.63 | 0.0456 | 0.1336 | 0.2672 | 0.0119 | 1.09 |
| 62 | 6.81 | 0.0523 | 0.1541 | 0.3083 | 0.0007 | 1.03 |
| 63 | 6.97 | 0.1072 | 0.3063 | 0.6107 | 0.0002 | 0.519 |
| 64 | 7.29 | 0.2084 | 0.5971 | 1.1901 | 0.0000 | 0.267 |
| 65 | 7.54 | 0.0968 | 0.2757 | 0.5502 | 0.0000 | 0.577 |
| 66 | 7.73 | 0.0784 | 0.2581 | 0.5227 | 0.0000 | 0.617 |
| 67 | 8.32 | 0.1020 | 0.2767 | 0.5477 | 0.0006 | 0.574 |
| 68 | 8.59 | 0.1321 | 0.3504 | 0.6922 | 0.0015 | 0.452 |
| 69 | 8.80 | 0.1051 | 0.2896 | 0.5754 | 0.0137 | 0.525 |
| 70 | 9.00 | 0.0156 | 0.0495 | 0.1005 | 0.0000 | 3.22 |
| 71 | 9.05 | 0.0087 | 0.0312 | 0.0643 | 0.0007 | 4.99 |
| 72 | 9.17 | 0.0657 | 0.1735 | 0.3432 | 0.0058 | 0.888 |
| 73 | 9.34 | 0.0477 | 0.1272 | 0.2516 | 0.0213 | 1.07 |
| 74 | 9.50 | 0.0316 | 0.0935 | 0.1876 | 0.0070 | 1.58 |
| 75 | 9.62 | 0.0414 | 0.1053 | 0.2071 | 0.0164 | 1.31 |
| 76 | 9.66 | 0.0255 | 0.0679 | 0.1343 | 0.0068 | 2.13 |
| 77 | 9.67 | 0.0074 | 0.0253 | 0.0516 | 0.0121 | 4.26 |
| 78 | 9.70 | 0.0395 | 0.0995 | 0.1956 | 0.0337 | 1.19 |
| 79 | 9.79 | 0.0269 | 0.0741 | 0.1472 | 0.0108 | 1.87 |
| 80 | 9.86 | 0.0121 | 0.0384 | 0.0777 | 0.0107 | 3.25 |
| 81 | 10.13 | 0.0653 | 0.1645 | 0.3228 | 0.1572 | 0.495 |
| 82 | 10.34 | 0.0034 | 0.0111 | 0.0224 | 0.0086 | 8.07 |
| 83 | 10.42 | 0.0042 | 0.0134 | 0.0269 | 0.0094 | 6.99 |
| 84 | 10.54 | 0.0054 | 0.0184 | 0.0374 | 0.0085 | 5.92 |
| 85 | 10.58 | 0.0056 | 0.0187 | 0.0379 | 0.0246 | 3.68 |
| 86 | 10.59 | 0.0051 | 0.0174 | 0.0355 | 0.0201 | 4.24 |
| 87 | 10.64 | 0.0036 | 0.0112 | 0.0227 | 0.0559 | 2.37 |
| 88 | 10.65 | 0.0042 | 0.0128 | 0.0258 | 0.0172 | 5.29 |
| 89 | 10.67 | 0.0048 | 0.0149 | 0.0299 | 0.1294 | 1.10 |
| 90 | 10.69 | 0.0038 | 0.0116 | 0.0234 | 0.0548 | 2.39 |
| 91 | 10.71 | 0.0050 | 0.0158 | 0.0318 | 0.0189 | 4.59 |
| 92 | 10.83 | 0.0043 | 0.0142 | 0.0287 | 0.0193 | 4.75 |
| 93 | 10.85 | 0.0037 | 0.0116 | 0.0235 | 0.0227 | 4.64 |
| 94 | 10.87 | 0.0062 | 0.0184 | 0.0368 | 0.0321 | 3.15 |
| 95 | 10.88 | 0.0054 | 0.0162 | 0.0326 | 0.0489 | 2.44 |
| 96 | 10.88 | 0.0037 | 0.0120 | 0.0243 | 0.0209 | 4.84 |
| 97 | 10.94 | 0.0049 | 0.0155 | 0.0312 | 0.0181 | 4.74 |
| 98 | 11.01 | 0.0045 | 0.0132 | 0.0263 | 0.0207 | 4.70 |
| 99 | 11.02 | 0.0036 | 0.0116 | 0.0235 | 0.0133 | 6.38 |
| 100 | 11.03 | 0.0286 | 0.0724 | 0.1423 | 0.1683 | 0.661 |
| 101 | 11.11 | 0.0359 | 0.0866 | 0.1688 | 0.0561 | 1.12 |
| 102 | 11.15 | 0.0061 | 0.0157 | 0.0309 | 0.0309 | 3.41 |
| 103 | 11.16 | 0.0079 | 0.0213 | 0.0421 | 0.0246 | 3.47 |
| 104 | 11.20 | 0.0057 | 0.0160 | 0.0318 | 0.0138 | 5.34 |
| 105 | 11.42 | 0.0071 | 0.0203 | 0.0404 | 0.0061 | 6.03 |
| 106 | 11.86 | 0.0099 | 0.0252 | 0.0494 | 0.0023 | 5.77 |
| 107 | 11.87 | 0.0098 | 0.0250 | 0.0489 | 0.0041 | 5.47 |
| 108 | 11.99 | 0.0116 | 0.0298 | 0.0584 | 0.0056 | 4.50 |
| 109 | 12.05 | 0.0119 | 0.0308 | 0.0605 | 0.0087 | 4.02 |
| 110 | 12.37 | 0.0191 | 0.0462 | 0.0898 | 0.0580 | 1.53 |
| 111 | 12.44 | 0.0202 | 0.0480 | 0.0930 | 0.0568 | 1.52 |
| 112 | 12.50 | 0.0174 | 0.0415 | 0.0804 | 0.0399 | 1.96 |
| 113 | 12.68 | 0.0233 | 0.0547 | 0.1059 | 0.0108 | 2.43 |
| 114 | 13.43 | 0.0284 | 0.0639 | 0.1227 | 0.0000 | 2.49 |
| 115 | 13.45 | 0.0158 | 0.0396 | 0.0777 | the rule fails | none |
| 116 | 13.58 | 0.0108 | 0.0276 | 0.0542 | the rule fails | none |
| 117 | 14.70 | 0.0144 | 0.0313 | 0.0600 | the rule fails | none |
| 118 | 14.73 | 0.0052 | 0.0133 | 0.0262 | the rule fails | none |
| 119 | 14.96 | 0.0181 | 0.0406 | 0.0782 | the rule fails | none |
| 120 | 14.97 | 0.0114 | 0.0245 | 0.0467 | the rule fails | none |
| 121 | 15.11 | 0.0799 | 0.2762 | 0.5652 | 0.0003 | 0.576 |
| 122 | 15.60 | 0.0408 | 0.1335 | 0.2715 | 0.0002 | 1.19 |
| 123 | 16.27 | 0.0622 | 0.1808 | 0.3608 | 0.0003 | 0.879 |
| 124 | 16.41 | 0.0945 | 0.2689 | 0.5347 | 0.0012 | 0.589 |
| 125 | 17.32 | 0.0635 | 0.1595 | 0.3104 | 0.0000 | 0.998 |
| 126 | 18.17 | 0.0788 | 0.1842 | 0.3533 | 0.0000 | 0.864 |

Over the whole mesh at 300 K, with the branches numbered by frequency and the means weighted by heat capacity:

| Branch | Mean THz | Heat capacity (kJ/(m³ K)) | Mean speed (km/s) | Mean width (THz) | Particle conductivity (mW/(m K)) |
| --- | --- | --- | --- | --- | --- |
| 1 | 0.61 | 14.9 | 0.817 | 0.1406 | 18.6 |
| 2 | 0.75 | 15.2 | 0.780 | 0.0987 | 13.7 |
| 3 | 0.87 | 15.2 | 0.688 | 0.1019 | 8.7 |
| 4 | 0.95 | 15.3 | 0.617 | 0.1244 | 8.1 |
| 5 | 1.03 | 15.3 | 0.743 | 0.1197 | 11.4 |
| 6 | 1.13 | 15.3 | 0.550 | 0.1379 | 7.4 |
| 7 | 1.24 | 15.3 | 0.659 | 0.1445 | 3.8 |
| 8 | 1.32 | 15.3 | 0.762 | 0.1574 | 5.0 |
| 9 | 1.40 | 15.3 | 0.798 | 0.1442 | 7.7 |
| 10 | 1.47 | 15.3 | 0.560 | 0.1524 | 2.6 |
| 11 | 1.56 | 15.2 | 0.725 | 0.1708 | 4.3 |
| 12 | 1.63 | 15.2 | 1.071 | 0.1612 | 43.7 |
| 13 | 1.71 | 15.2 | 0.549 | 0.1899 | 2.0 |
| 14 | 1.77 | 15.2 | 0.692 | 0.1694 | 12.1 |
| 15 | 1.83 | 15.2 | 0.727 | 0.1696 | 6.2 |
| 16 | 1.90 | 15.2 | 0.790 | 0.2041 | 6.8 |
| 17 | 1.97 | 15.2 | 0.950 | 0.2246 | 34.7 |
| 18 | 2.06 | 15.2 | 0.448 | 0.3091 | 1.0 |
| 19 | 2.14 | 15.2 | 0.449 | 0.2873 | 1.0 |
| 20 | 2.20 | 15.2 | 0.614 | 0.2432 | 14.8 |
| 21 | 2.30 | 15.2 | 0.970 | 0.2368 | 45.2 |
| 22 | 2.37 | 15.1 | 0.818 | 0.2351 | 26.9 |
| 23 | 2.47 | 15.1 | 0.746 | 0.2545 | 2.4 |
| 24 | 2.55 | 15.1 | 1.004 | 0.2374 | 11.8 |
| 25 | 2.63 | 15.1 | 0.910 | 0.2585 | 18.4 |
| 26 | 2.73 | 15.1 | 1.040 | 0.2230 | 22.8 |
| 27 | 2.80 | 15.1 | 1.239 | 0.2144 | 90.1 |
| 28 | 2.89 | 15.1 | 0.719 | 0.2448 | 3.4 |
| 29 | 2.98 | 15.0 | 1.321 | 0.2059 | 115.0 |
| 30 | 3.08 | 15.0 | 0.894 | 0.2057 | 21.2 |
| 31 | 3.16 | 15.0 | 0.822 | 0.2140 | 33.3 |
| 32 | 3.25 | 15.0 | 1.201 | 0.1940 | 156.0 |
| 33 | 3.38 | 15.0 | 0.766 | 0.1610 | 29.2 |
| 34 | 3.44 | 14.9 | 0.785 | 0.1733 | 14.2 |
| 35 | 3.61 | 14.9 | 1.486 | 0.1537 | 115.0 |
| 36 | 3.68 | 14.9 | 0.922 | 0.1722 | 53.6 |
| 37 | 3.77 | 14.9 | 0.832 | 0.1476 | 26.6 |
| 38 | 3.86 | 14.8 | 0.710 | 0.1559 | 25.4 |
| 39 | 3.94 | 14.8 | 0.992 | 0.1441 | 47.2 |
| 40 | 4.00 | 14.8 | 0.843 | 0.1107 | 48.6 |
| 41 | 4.05 | 14.8 | 0.479 | 0.1506 | 21.3 |
| 42 | 4.13 | 14.8 | 0.532 | 0.1860 | 8.8 |
| 43 | 4.21 | 14.8 | 0.865 | 0.0820 | 46.0 |
| 44 | 4.26 | 14.7 | 0.608 | 0.1129 | 21.7 |
| 45 | 4.31 | 14.7 | 0.716 | 0.0981 | 64.5 |
| 46 | 4.37 | 14.7 | 0.553 | 0.0569 | 32.4 |
| 47 | 4.40 | 14.7 | 0.487 | 0.0463 | 19.3 |
| 48 | 4.44 | 14.7 | 0.548 | 0.0701 | 38.7 |
| 49 | 4.50 | 14.7 | 0.350 | 0.0899 | 18.3 |
| 50 | 4.58 | 14.7 | 0.499 | 0.1719 | 34.4 |
| 51 | 4.68 | 14.6 | 0.647 | 0.2019 | 71.1 |
| 52 | 4.84 | 14.6 | 0.708 | 0.2140 | 65.5 |
| 53 | 5.01 | 14.5 | 0.773 | 0.0846 | 71.8 |
| 54 | 5.15 | 14.5 | 0.593 | 0.0585 | 56.0 |
| 55 | 5.35 | 14.4 | 0.606 | 0.0740 | 48.7 |
| 56 | 5.40 | 14.4 | 0.581 | 0.0113 | 31.2 |
| 57 | 5.55 | 14.4 | 0.238 | 0.2872 | 7.5 |
| 58 | 5.85 | 14.3 | 0.135 | 0.2884 | 0.1 |
| 59 | 6.18 | 14.1 | 0.317 | 0.3257 | 0.3 |
| 60 | 6.51 | 14.0 | 0.154 | 0.1556 | 0.2 |
| 61 | 6.58 | 14.0 | 0.124 | 0.1755 | 0.1 |
| 62 | 6.71 | 13.9 | 0.224 | 0.1586 | 0.3 |
| 63 | 6.86 | 13.9 | 0.271 | 0.2730 | 0.3 |
| 64 | 7.12 | 13.8 | 0.435 | 0.4647 | 0.5 |
| 65 | 8.14 | 13.3 | 0.727 | 0.3353 | 4.2 |
| 66 | 8.38 | 13.2 | 0.762 | 0.2801 | 3.3 |
| 67 | 8.56 | 13.1 | 0.668 | 0.2284 | 2.1 |
| 68 | 8.78 | 13.0 | 0.414 | 0.2599 | 0.7 |
| 69 | 9.00 | 12.9 | 0.389 | 0.2118 | 0.9 |
| 70 | 9.16 | 12.9 | 0.457 | 0.1201 | 2.3 |
| 71 | 9.27 | 12.8 | 0.551 | 0.0896 | 5.7 |
| 72 | 9.34 | 12.8 | 0.535 | 0.1045 | 4.8 |
| 73 | 9.44 | 12.7 | 0.428 | 0.1222 | 2.6 |
| 74 | 9.50 | 12.7 | 0.605 | 0.0862 | 7.3 |
| 75 | 9.62 | 12.6 | 0.578 | 0.0849 | 8.0 |
| 76 | 9.71 | 12.6 | 0.445 | 0.1066 | 4.3 |
| 77 | 9.75 | 12.6 | 0.384 | 0.1073 | 2.0 |
| 78 | 9.85 | 12.5 | 0.877 | 0.0546 | 21.7 |
| 79 | 9.91 | 12.5 | 0.568 | 0.0719 | 5.9 |
| 80 | 10.04 | 12.4 | 0.730 | 0.0922 | 9.7 |
| 81 | 10.12 | 12.4 | 0.615 | 0.1485 | 9.9 |
| 82 | 10.22 | 12.3 | 0.600 | 0.1077 | 15.5 |
| 83 | 10.34 | 12.3 | 0.772 | 0.0547 | 15.3 |
| 84 | 10.44 | 12.2 | 0.597 | 0.0537 | 16.8 |
| 85 | 10.56 | 12.1 | 0.337 | 0.0367 | 3.2 |
| 86 | 10.59 | 12.1 | 0.224 | 0.0368 | 1.2 |
| 87 | 10.63 | 12.1 | 0.353 | 0.0517 | 2.8 |
| 88 | 10.65 | 12.1 | 0.235 | 0.0487 | 1.5 |
| 89 | 10.68 | 12.1 | 0.122 | 0.0659 | 0.3 |
| 90 | 10.71 | 12.1 | 0.202 | 0.0462 | 0.9 |
| 91 | 10.73 | 12.1 | 0.257 | 0.0499 | 1.7 |
| 92 | 10.76 | 12.0 | 0.288 | 0.0434 | 2.6 |
| 93 | 10.80 | 12.0 | 0.216 | 0.0424 | 1.4 |
| 94 | 10.83 | 12.0 | 0.271 | 0.0482 | 1.7 |
| 95 | 10.86 | 12.0 | 0.181 | 0.0650 | 0.8 |
| 96 | 10.89 | 12.0 | 0.178 | 0.0448 | 0.7 |
| 97 | 10.95 | 11.9 | 0.318 | 0.0761 | 2.4 |
| 98 | 10.99 | 11.9 | 0.270 | 0.1228 | 1.8 |
| 99 | 11.03 | 11.9 | 0.270 | 0.1342 | 1.6 |
| 100 | 11.11 | 11.9 | 0.257 | 0.1556 | 1.6 |
| 101 | 11.15 | 11.8 | 0.250 | 0.1136 | 1.4 |
| 102 | 11.18 | 11.8 | 0.268 | 0.1158 | 2.1 |
| 103 | 11.25 | 11.8 | 0.433 | 0.0351 | 6.1 |
| 104 | 11.31 | 11.8 | 0.363 | 0.0310 | 3.7 |
| 105 | 11.41 | 11.7 | 0.448 | 0.0318 | 6.1 |
| 106 | 11.52 | 11.6 | 0.965 | 0.0317 | 24.2 |
| 107 | 12.01 | 11.4 | 0.996 | 0.0456 | 23.2 |
| 108 | 12.16 | 11.3 | 0.414 | 0.0614 | 2.6 |
| 109 | 12.26 | 11.2 | 0.536 | 0.0750 | 4.6 |
| 110 | 12.35 | 11.2 | 0.221 | 0.0844 | 0.6 |
| 111 | 12.45 | 11.1 | 0.333 | 0.0799 | 3.7 |
| 112 | 12.51 | 11.1 | 0.237 | 0.0914 | 1.1 |
| 113 | 12.61 | 11.0 | 0.421 | 0.0772 | 6.6 |
| 114 | 12.90 | 10.9 | 1.134 | 0.0625 | 20.9 |
| 115 | 13.45 | 10.6 | 0.003 | the rule fails | 0.0 |
| 116 | 13.57 | 10.5 | 0.006 | the rule fails | 0.0 |
| 117 | 14.68 | 9.9 | 0.040 | the rule fails | 0.0 |
| 118 | 14.70 | 9.9 | 0.038 | the rule fails | 0.0 |
| 119 | 14.94 | 9.7 | 0.046 | the rule fails | 0.0 |
| 120 | 14.95 | 9.7 | 0.049 | the rule fails | 0.0 |
| 121 | 15.44 | 9.4 | 0.671 | 0.1673 | 1.9 |
| 122 | 15.72 | 9.3 | 0.290 | 0.1327 | 0.4 |
| 123 | 16.13 | 9.0 | 0.221 | 0.1388 | 0.3 |
| 124 | 16.33 | 8.9 | 0.279 | 0.2313 | 0.2 |
| 125 | 17.39 | 8.3 | 0.214 | 0.1413 | 0.2 |
| 126 | 17.86 | 8.1 | 0.604 | 0.1497 | 1.4 |

The heat capacity comes to 1.67 MJ/(m³ K), and the last column to 2.06 W/(m K). The mean mode moves at 0.58 km/s and has a width of 0.23 THz, against a mean spacing between branches of 18.16/126 = 0.14 THz. Weighted by the particle conductivity, the median speed is 1.92 km/s, the median lifetime 8.9 ps and the median mean free path 19 nm.

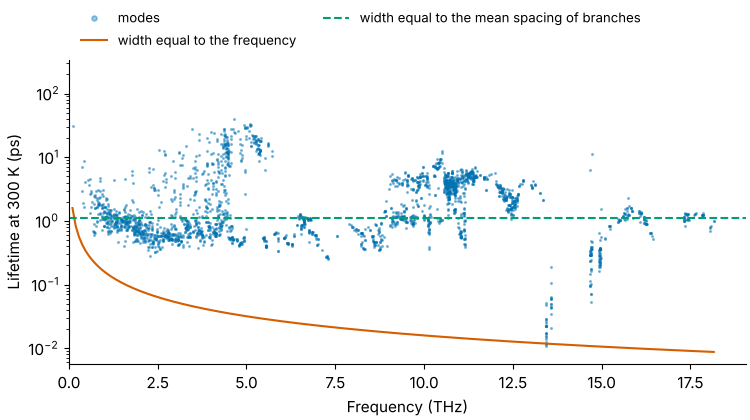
The lifetimes at 300 K of 2,500 modes of S8, picked at random from the mesh's distinct wave vectors. Modes below the dashed line overlap their neighbours, as do some above it where branches crowd. Below the solid line a mode would hardly oscillate, and 3 of those drawn lie there. The short lifetimes in flat branches from 13.4 THz up are probably artefacts of the rule for isotopes, which fails there.

#### The conductivity

Conductivities are in W/(m K). x, y and z are the Cartesian axes in which the conventional cell's unit vectors are a = (1.000, 0.000, −0.002), b = (−0.002, 1.000, −0.006), c = (−0.148, −0.183, 0.972).

| T (K) | xx | yy | zz | yz | xz | xy | Mean as particles | Mean between branches | Mean in total | Width ÷ frequency, capped at 100%, mean by heat capacity |
| --- | --- | --- | --- | --- | --- | --- | --- | --- | --- | --- |
| 50 | 6.853 | 7.254 | 0.231 | −0.061 | −0.028 | −0.055 | 4.579 | 0.201 | 4.779 | 1.4% |
| 100 | 6.395 | 7.431 | 0.134 | −0.055 | −0.017 | −0.025 | 4.263 | 0.391 | 4.653 | 2.1% |
| 150 | 5.347 | 6.249 | 0.114 | −0.046 | −0.012 | 0.001 | 3.436 | 0.467 | 3.904 | 2.7% |
| 200 | 4.556 | 5.304 | 0.109 | −0.040 | −0.009 | 0.013 | 2.826 | 0.497 | 3.323 | 3.2% |
| 300 | 3.519 | 4.059 | 0.108 | −0.031 | −0.006 | 0.022 | 2.059 | 0.503 | 2.562 | 4.3% |
| 400 | 2.881 | 3.303 | 0.112 | −0.026 | −0.004 | 0.024 | 1.611 | 0.487 | 2.099 | 5.5% |
| 500 | 2.451 | 2.801 | 0.117 | −0.022 | −0.003 | 0.024 | 1.321 | 0.469 | 1.790 | 6.7% |
| 600 | 2.144 | 2.446 | 0.123 | −0.019 | −0.002 | 0.024 | 1.119 | 0.452 | 1.571 | 7.9% |
| 750 | 1.818 | 2.073 | 0.131 | −0.015 | −0.002 | 0.023 | 0.909 | 0.432 | 1.341 | 9.8% |
| 900 | 1.591 | 1.815 | 0.139 | −0.013 | −0.001 | 0.021 | 0.765 | 0.416 | 1.182 | 11.7% |

At 300 K the principal values are 0.108, 3.52 and 4.06, and the terms between branches give 20% of the mean. From 300 to 600 K the mean goes as T to the power −0.71, where particles with a classical heat capacity would give −1. The value at 50 K hangs on few modes, and is the least sure.

With the heat capacity C, the mean conductivity gives the diffusivity κ/C, which sets how fast a change of temperature spreads, and the effusivity √(κC), which sets how much heat a surface takes up.

| T (K) | κ (W/(m K)) | C (MJ/(m³ K)) | Diffusivity (mm²/s) | Effusivity (W √s/(m² K)) |
| --- | --- | --- | --- | --- |
| 100 | 4.65 | 0.907 | 5.13 | 2050 |
| 300 | 2.56 | 1.67 | 1.53 | 2070 |
| 600 | 1.57 | 1.86 | 0.846 | 1710 |

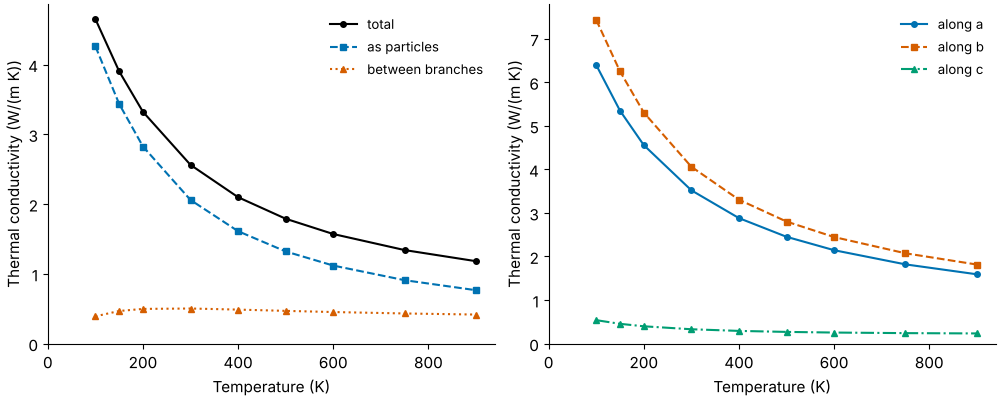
The lattice's thermal conductivity of S8, from the first run (on a mesh, with Lorentzian lines), as the mean over directions with its two parts (left), and in total along the conventional cell's axes (right).

#### Which phonons carry it

| Frequency (THz) | Particle conductivity at 300 K (mW/(m K)) |
| --- | --- |
| 0.00 to 0.91 | 59.5 |
| 0.91 to 1.82 | 118.8 |
| 1.82 to 2.73 | 283.0 |
| 2.73 to 3.63 | 505.3 |
| 3.63 to 4.54 | 424.8 |
| 4.54 to 5.45 | 368.4 |
| 5.45 to 6.36 | 17.5 |
| 6.36 to 7.27 | 1.3 |
| 7.27 to 8.18 | 6.5 |
| 8.18 to 9.09 | 4.7 |
| 9.09 to 9.99 | 65.1 |
| 9.99 to 10.90 | 85.4 |
| 10.90 to 11.81 | 53.6 |
| 11.81 to 12.72 | 42.8 |
| 12.72 to 13.63 | 18.1 |
| 13.63 to 14.54 | 0.0 |
| 14.54 to 15.45 | 0.7 |
| 15.45 to 16.36 | 2.0 |
| 16.36 to 17.26 | 0.0 |
| 17.26 to 18.17 | 1.6 |

| Mean free path up to (nm) | Share of the particle conductivity |
| --- | --- |
| 0.48 | 0.9% |
| 0.96 | 2.6% |
| 1.9 | 5.5% |
| 3.9 | 10.7% |
| 7.7 | 23.0% |
| 15 | 41.9% |
| 31 | 70.0% |
| 62 | 97.6% |

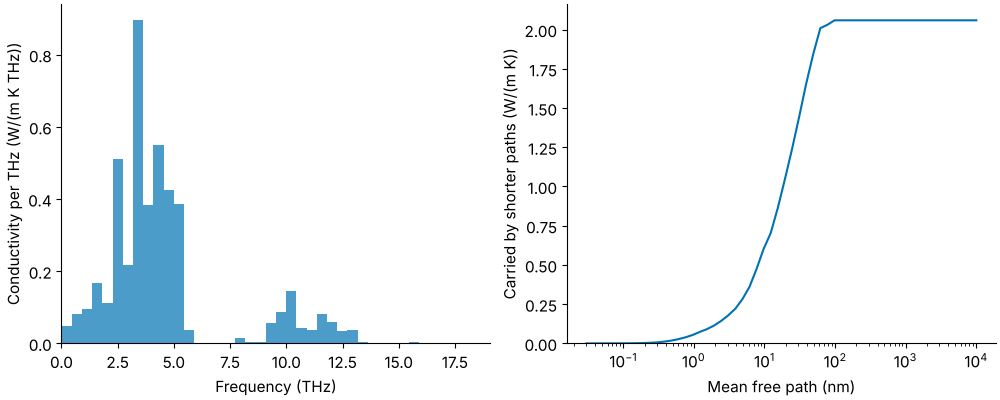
Which phonons of S8 carry the particle part of the conductivity at 300 K, by frequency (left) and accumulated over mean free path (right). Half of it comes from under 3.9 THz, and half from paths shorter than 19 nm.

Walls a distance L apart add a rate of about v/L to each mode. This is the mean conductivity with them, taking the terms between branches as unchanged, beside that of an isotopically pure crystal.

| T (K) | Large crystal | L = 10 nm | L = 30 nm | L = 100 nm | L = 1,000 nm | No isotopes |
| --- | --- | --- | --- | --- | --- | --- |
| 100 | 4.65 | 1.27 | 2.03 | 3.09 | 4.38 | 5.29 |
| 300 | 2.56 | 1.33 | 1.79 | 2.21 | 2.52 | 2.77 |
| 600 | 1.57 | 1.06 | 1.30 | 1.46 | 1.56 | 1.64 |

#### Convergence

At 300 K, as means over directions in W/(m K):

| Run | Wave vectors | Range of the constants (Å) | As particles | Between branches | Total |
| --- | --- | --- | --- | --- | --- |
| Main | 120 | 6.17 | 2.059 | 0.503 | 2.562 |
| Coarser mesh | 48 | 6.17 | 1.616 | 0.750 | 2.366 |
| Coarser mesh and shorter range | 48 | 5.06 | 1.942 | 0.786 | 2.728 |

The bar below also uses the test against r²SCAN+rVV10 that was made for the thermal expansion, in which the potential's harmonic forces were 1.02 times DFT's, and its anharmonic ones 1.00 times.

The runs' differences give an error bar on the mean at 300 K. Where the finer mesh gives more, what a mesh misses is taken to go as its spacing. The particle part goes as the harmonic constants to the power 3.5, over the square of the cubic ones, and the coherence roughly as the root of the harmonic ones. Scaling each set to match DFT's forces gives the last two rows.

| Source | Arithmetic | Change (W/(m K)) |
| --- | --- | --- |
| Mesh, carried on to an endless one | (2.562 − 2.366)/(∛(120/48) − 1) | 0.549 |
| Range of the constants | 2.728 − 2.366 | 0.362 |
| The potential against DFT, in the particle part | 2.059 × (1.00²/1.02^3.5 − 1) | −0.138 |
| The potential against DFT, in the coherence | 0.503 × (1/√1.02 − 1) | −0.005 |

The root of the sum of their squares is 0.672 W/(m K).

A finite mesh misses the longest sound waves, and relaxation times treat collisions that keep the crystal momentum as if they resisted the flow. Both tend to make the value too low, and leaving out four-phonon scattering and defects makes it too high.

### The polymorph's values

At 300 K the mean is 2.6 ± 0.7 W/(m K). That bar is the mean's alone, and covers the mesh and the range of the third-order constants, and the potential's difference from DFT. It doesn't cover the harmonic supercell's size, four-phonon scattering, the shift of frequencies with temperature or defects, which may matter more.

At 300 K S8 conducts 3.52, 4.06 and 0.329 W/(m K) along its conventional axes a, b and c. Half of its particle part comes from mean free paths under 19 nm, and grains of 30 nm would bring the mean down to 1.79 W/(m K).

The formula for the coherence counts beating within one layer, chain or molecular unit as flow, even where no force joins that unit to the next. So it can overstate the conductivity across weak bonds, and with it the mean, which the bar doesn't cover. In S8 a shorter range for the third-order constants changes the value by 15%, so it isn't converged in that range. With the force constants interpolated between the supercell's own wave vectors, S8 has imaginary modes down to 0.09i THz, which are left out of any sum that meets them. At q = (0, 1/6, 0) in the conventional cell's reciprocal axes, interpolation gives 0.09i THz, and a supercell that holds that wave vector gives 0.19 THz. So that mode is an artefact of the interpolation. In S8 48% of the rms force at 600 K isn't harmonic, so its values at that temperature and above are rough. For F in S8 57% of the rms force isn't harmonic at 300 K, so that element's motion is rough from there. No separate long-range electric term is added to the phonons, so the splitting of longitudinal from transverse optical modes is missing at Γ and rough near it. The values are for a perfect crystal, and assume that the phase survives at each temperature.



Further known sources of error: the mesh of k-points or wave vectors.

## Inelastic neutron scattering of polymorph S8

The phonons here are calculated in the learned interatomic potential that was used for the structure search.

A neutron that creates a phonon loses that phonon's energy, so the scattering at each momentum transfer Q maps the spectrum. For one mode of angular frequency ω and eigenvector e, the strength is |Σ b·exp(−Q·U·Q/2)·(Q·e)/√m|²·(n + 1)·ħ/(2ω). Σ runs over the primitive cell's N atoms, b is the natural element's coherent scattering length in pymatgen's table, U the atom's mean square displacement, m its mass and n the mode's occupation. The dynamical matrix is taken at Q with the atoms' positions in its phases, so e already holds the phase factor through which the atoms interfere. S(Q, E) is the sum of the strengths in an energy bin, averaged over the directions of Q, and divided by N and by the bin's width. Modes under 0.1 THz are left out.

### Polymorph S8

The phonons are the learned potential's, from a supercell of 252 atoms. In each of 40 shells of Q, 0.25 1/Å thick, 100 vectors were drawn at random. The table gives S(Q, E) in thousandths of fm² per meV and atom, averaged over ranges of Q in 1/Å. Empty rows are skipped. Below the optical modes the scattering comes from few of the vectors, and is the least sure. Warming fills the low modes, but its thermal factor also weakens every one-phonon line, so the warm spectrum can lie under the cold one at high energies.

| Energy (meV) | 20 K, Q 0 to 2 | 20 K, Q 2 to 4 | 20 K, Q 4 to 6 | 20 K, Q 6 to 8 | 20 K, Q 8 to 10 | 300 K, Q 2 to 10 |
| --- | --- | --- | --- | --- | --- | --- |
| 0.0 to 2.0 | 1.3 | 10.8 | 24.4 | 47.2 | 97.4 | 163.4 |
| 2.0 to 3.9 | 3.8 | 43.2 | 104.2 | 179.8 | 236.6 | 258.5 |
| 3.9 to 5.9 | 4.0 | 44.5 | 107.9 | 184.1 | 242.8 | 196.4 |
| 5.9 to 7.8 | 2.7 | 28.1 | 67.7 | 117.7 | 161.3 | 110.6 |
| 7.8 to 9.8 | 2.9 | 26.9 | 63.0 | 107.1 | 139.5 | 74.3 |
| 9.8 to 11.7 | 2.0 | 19.1 | 46.9 | 80.9 | 102.5 | 48.7 |
| 11.7 to 13.7 | 1.4 | 14.3 | 33.1 | 54.3 | 74.7 | 32.4 |
| 13.7 to 15.6 | 0.8 | 9.3 | 21.6 | 38.6 | 50.6 | 24.6 |
| 15.6 to 17.6 | 1.0 | 11.5 | 25.9 | 46.2 | 62.5 | 28.6 |
| 17.6 to 19.5 | 0.9 | 10.5 | 23.5 | 39.3 | 57.5 | 26.1 |
| 19.5 to 21.5 | 0.6 | 4.8 | 11.1 | 18.0 | 24.0 | 9.2 |
| 21.5 to 23.4 | 0.3 | 2.9 | 6.0 | 9.9 | 16.5 | 8.7 |
| 23.4 to 25.4 | 0.4 | 2.8 | 6.4 | 10.3 | 14.4 | 2.7 |
| 25.4 to 27.3 | 0.8 | 5.1 | 11.6 | 19.3 | 24.8 | 4.5 |
| 27.3 to 29.3 | 1.7 | 8.5 | 20.1 | 33.1 | 42.3 | 6.9 |
| 29.3 to 31.2 | 0.5 | 2.0 | 5.6 | 8.7 | 11.5 | 1.5 |
| 31.2 to 33.2 | 0.0 | 0.2 | 0.5 | 0.9 | 1.4 | 0.3 |
| 33.2 to 35.1 | 0.8 | 3.4 | 8.0 | 14.1 | 18.9 | 3.0 |
| 35.1 to 37.1 | 0.9 | 3.5 | 9.0 | 14.4 | 19.5 | 3.5 |
| 37.1 to 39.1 | 0.4 | 2.4 | 5.9 | 11.6 | 16.1 | 5.2 |
| 39.1 to 41.0 | 0.3 | 2.5 | 7.1 | 13.7 | 19.7 | 7.8 |
| 41.0 to 43.0 | 0.4 | 1.9 | 5.9 | 10.9 | 14.9 | 6.3 |
| 43.0 to 44.9 | 0.7 | 4.4 | 12.7 | 23.3 | 38.4 | 17.9 |
| 44.9 to 46.9 | 0.8 | 4.0 | 9.7 | 18.5 | 27.5 | 12.0 |
| 46.9 to 48.8 | 0.2 | 0.7 | 2.5 | 4.4 | 6.6 | 3.1 |
| 48.8 to 50.8 | 0.2 | 0.8 | 2.2 | 3.9 | 7.4 | 2.8 |
| 50.8 to 52.7 | 0.4 | 1.7 | 4.6 | 9.7 | 13.3 | 5.9 |
| 52.7 to 54.7 | 0.0 | 0.1 | 0.5 | 0.9 | 1.4 | 0.5 |
| 54.7 to 56.6 | 0.2 | 0.7 | 2.0 | 3.2 | 4.6 | 1.0 |
| 60.5 to 62.5 | 0.3 | 1.3 | 3.9 | 6.0 | 8.8 | 1.5 |
| 62.5 to 64.4 | 0.1 | 1.0 | 2.5 | 3.7 | 6.0 | 0.8 |
| 64.4 to 66.4 | 0.3 | 2.6 | 6.3 | 10.1 | 14.0 | 2.1 |
| 66.4 to 68.3 | 0.5 | 3.2 | 8.2 | 12.6 | 17.4 | 2.6 |
| 70.3 to 72.2 | 0.2 | 1.2 | 3.1 | 4.9 | 7.8 | 0.9 |
| 72.2 to 74.2 | 0.3 | 1.1 | 2.8 | 4.6 | 6.0 | 0.8 |
| 74.2 to 76.1 | 0.2 | 0.6 | 1.5 | 2.2 | 3.6 | 0.5 |

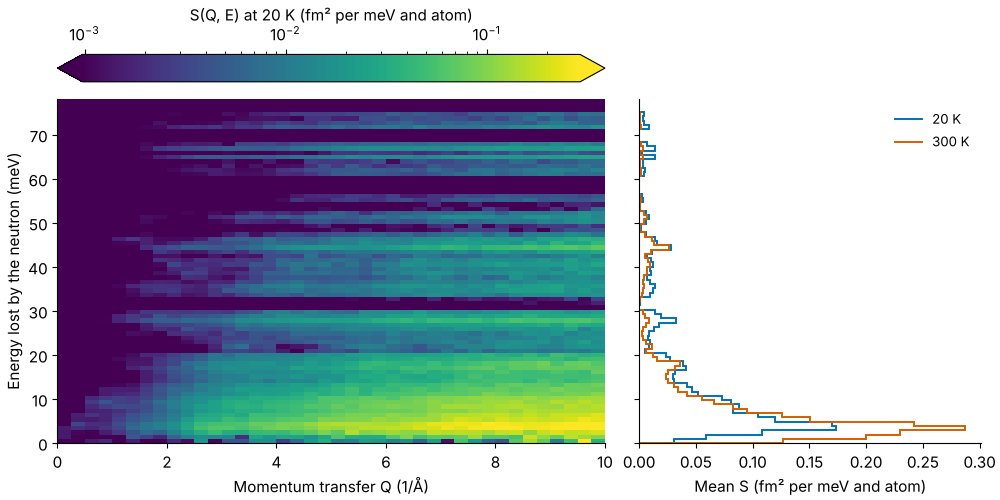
The coherent one-phonon scattering by a powder of S8 at 20 K (left, on a logarithmic scale), and its mean over Q from 2 to 10 1/Å at two temperatures (right). The speckle comes from sampling 100 vectors in each shell of Q.

These are the peaks of the mean spectrum at 20 K. A peak is a bin, 0.98 meV wide, that stands over three combined standard errors above the dip between it and any higher one. The search starts after the first bin that lies wholly above 0.1 THz, and at most the ten highest are listed.

| Energy (meV) | THz | S (fm² per meV and atom) | Standard error of S over ten batches of directions |
| --- | --- | --- | --- |
| 3.4 | 0.83 | 0.1736 | ±0.0039 |
| 17.1 | 4.13 | 0.0414 | ±0.0008 |
| 22.9 | 5.55 | 0.0093 | ±0.0003 |
| 27.8 | 6.73 | 0.0328 | ±0.0006 |
| 35.6 | 8.62 | 0.0138 | ±0.0003 |
| 38.6 | 9.32 | 0.0107 | ±0.0003 |
| 40.5 | 9.80 | 0.0123 | ±0.0004 |
| 44.4 | 10.74 | 0.0282 | ±0.0004 |
| 64.9 | 15.70 | 0.0142 | ±0.0001 |
| 66.9 | 16.17 | 0.0140 | ±0.0002 |

### Limits

As a test, six supercells were drawn from the harmonic phonons' own distribution of displacements, with zero-point motion. This is the rms force that the harmonic constants miss in them, as a share of the whole, at the first of 100, 300 and 600 K where it passes 40%. A large share need not shift an element's mean frequency much.

| T (K) | All atoms of S8 | F | S | Sb | W |
| --- | --- | --- | --- | --- | --- |
| 300 | 32% | 57% | 28% | 42% | 14% |
| 600 | 48% | 76% | 37% | 72% | 17% |

The bars cover the sampling alone. Incoherent scattering, absorption, scattering by several phonons and the modes' widths are left out, as is which Q and E an instrument can reach. With the force constants interpolated between the supercell's own wave vectors, S8 has imaginary modes down to 0.09i THz, which are left out of any sum that meets them. At q = (0, 1/6, 0) in the conventional cell's reciprocal axes, interpolation gives 0.09i THz, and a supercell that holds that wave vector gives 0.19 THz. So that mode is an artefact of the interpolation. In S8 48% of the rms force at 600 K isn't harmonic, so its values at that temperature and above are rough. For F in S8 57% of the rms force isn't harmonic at 300 K, so that element's motion is rough from there. No separate long-range electric term is added to the phonons, so the splitting of longitudinal from transverse optical modes is missing at Γ and rough near it.

## Local structure and the atoms' vibrations of polymorph S8

The phonons here are calculated in the learned interatomic potential that was used for the structure search.

Total scattering and X-ray absorption fine structure see distances between atoms, blurred by vibration. Neighbours tend to move together, so the blur is less than their separate motions would give. For two atoms joined by the unit vector d, the mean square relative displacement is σ² = d·U₁·d + d·U₂·d − 2⟨(d·u₁)(d·u₂)⟩, where U is an atom's own mean square displacement and the last term is summed over all the phonons with their phases.

### Polymorph S8

The phonons are the learned potential's, from a supercell of 252 atoms and a mesh of 12×8×4 wave vectors. Distances are those of its static structure, with no thermal expansion.

#### Near contacts

Each row is a set of contacts that symmetry makes equal, in the first shell of its two elements. Two elements are listed if their shortest distance is within 1.25 times the larger of their nearest-neighbour distances. A shell ends at the widest gap in their distances that begins within 1.35 times the shortest. σ² is in Å². The last column is the share of the two atoms' separate motion at 300 K that their moving together removes.

| Pair | Length (Å) | In the primitive cell | σ² at 20 K | σ² at 100 K | σ² at 200 K | σ² at 300 K | σ² at 450 K | σ² at 600 K | Correlation |
| --- | --- | --- | --- | --- | --- | --- | --- | --- | --- |
| Sb–F | 1.919 | 1 | 0.0018 | 0.0018 | 0.0019 | 0.0021 | 0.0026 | 0.0032 | 97% |
| Sb–F | 1.923 | 1 | 0.0018 | 0.0018 | 0.0019 | 0.0022 | 0.0027 | 0.0033 | 97% |
| Sb–F | 1.934 | 1 | 0.0019 | 0.0019 | 0.0020 | 0.0023 | 0.0029 | 0.0035 | 96% |
| Sb–F | 1.938 | 1 | 0.0019 | 0.0020 | 0.0021 | 0.0024 | 0.0030 | 0.0037 | 95% |
| Sb–F | 1.939 | 1 | 0.0019 | 0.0019 | 0.0021 | 0.0023 | 0.0029 | 0.0036 | 95% |
| Sb–F | 1.944 | 1 | 0.0020 | 0.0020 | 0.0021 | 0.0024 | 0.0030 | 0.0037 | 94% |
| S–S | 2.041 | 1 | 0.0021 | 0.0021 | 0.0023 | 0.0026 | 0.0033 | 0.0041 | 96% |
| S–S | 2.041 | 1 | 0.0021 | 0.0022 | 0.0023 | 0.0026 | 0.0033 | 0.0041 | 95% |
| S–S | 2.064 | 1 | 0.0022 | 0.0022 | 0.0024 | 0.0027 | 0.0035 | 0.0044 | 96% |
| S–S | 2.065 | 1 | 0.0022 | 0.0022 | 0.0024 | 0.0027 | 0.0035 | 0.0044 | 96% |
| S–S | 2.106 | 1 | 0.0024 | 0.0024 | 0.0027 | 0.0032 | 0.0042 | 0.0053 | 95% |
| S–S | 2.113 | 1 | 0.0024 | 0.0025 | 0.0028 | 0.0033 | 0.0043 | 0.0054 | 94% |
| Sb–S | 2.401 | 1 | 0.0019 | 0.0019 | 0.0023 | 0.0028 | 0.0038 | 0.0049 | 94% |
| Sb–S | 2.408 | 1 | 0.0019 | 0.0020 | 0.0023 | 0.0029 | 0.0039 | 0.0050 | 94% |
| Sb–S | 2.468 | 1 | 0.0021 | 0.0022 | 0.0027 | 0.0035 | 0.0048 | 0.0062 | 91% |
| Sb–S | 2.473 | 1 | 0.0021 | 0.0022 | 0.0027 | 0.0035 | 0.0048 | 0.0062 | 92% |
| Sb–S | 2.474 | 1 | 0.0022 | 0.0024 | 0.0030 | 0.0040 | 0.0055 | 0.0071 | 89% |
| Sb–S | 2.476 | 1 | 0.0022 | 0.0024 | 0.0031 | 0.0040 | 0.0056 | 0.0073 | 88% |
| Sb–S | 2.487 | 1 | 0.0023 | 0.0024 | 0.0031 | 0.0040 | 0.0056 | 0.0072 | 91% |
| Sb–S | 2.489 | 1 | 0.0021 | 0.0023 | 0.0028 | 0.0037 | 0.0051 | 0.0066 | 93% |
| Sb–S | 2.497 | 1 | 0.0022 | 0.0023 | 0.0029 | 0.0038 | 0.0053 | 0.0068 | 92% |
| Sb–S | 2.497 | 1 | 0.0022 | 0.0024 | 0.0030 | 0.0040 | 0.0055 | 0.0071 | 93% |
| Sb–S | 2.504 | 1 | 0.0022 | 0.0024 | 0.0031 | 0.0040 | 0.0056 | 0.0073 | 93% |
| Sb–S | 2.507 | 1 | 0.0023 | 0.0025 | 0.0033 | 0.0043 | 0.0061 | 0.0079 | 89% |
| W–S | 2.395 | 1 | 0.0017 | 0.0017 | 0.0020 | 0.0025 | 0.0033 | 0.0042 | 82% |
| W–S | 2.395 | 1 | 0.0017 | 0.0017 | 0.0020 | 0.0024 | 0.0033 | 0.0042 | 82% |
| W–S | 2.396 | 1 | 0.0017 | 0.0017 | 0.0020 | 0.0025 | 0.0033 | 0.0042 | 82% |
| W–S | 2.396 | 1 | 0.0017 | 0.0017 | 0.0020 | 0.0025 | 0.0033 | 0.0042 | 82% |
| W–S | 2.397 | 1 | 0.0017 | 0.0017 | 0.0020 | 0.0025 | 0.0033 | 0.0042 | 82% |
| W–S | 2.398 | 1 | 0.0017 | 0.0017 | 0.0020 | 0.0025 | 0.0033 | 0.0042 | 83% |
| W–S | 2.398 | 1 | 0.0017 | 0.0017 | 0.0020 | 0.0025 | 0.0033 | 0.0043 | 82% |
| W–S | 2.399 | 1 | 0.0017 | 0.0017 | 0.0020 | 0.0025 | 0.0033 | 0.0043 | 83% |
| W–S | 2.399 | 1 | 0.0017 | 0.0017 | 0.0020 | 0.0025 | 0.0033 | 0.0043 | 82% |
| W–S | 2.399 | 1 | 0.0017 | 0.0017 | 0.0020 | 0.0025 | 0.0033 | 0.0043 | 83% |
| W–S | 2.399 | 1 | 0.0017 | 0.0017 | 0.0020 | 0.0025 | 0.0033 | 0.0043 | 82% |
| W–S | 2.399 | 1 | 0.0017 | 0.0017 | 0.0020 | 0.0025 | 0.0033 | 0.0043 | 82% |
| W–S | 2.399 | 1 | 0.0017 | 0.0017 | 0.0020 | 0.0025 | 0.0033 | 0.0043 | 82% |
| W–S | 2.399 | 1 | 0.0017 | 0.0017 | 0.0020 | 0.0025 | 0.0034 | 0.0043 | 83% |
| W–S | 2.399 | 1 | 0.0017 | 0.0017 | 0.0020 | 0.0025 | 0.0033 | 0.0043 | 82% |
| W–S | 2.400 | 1 | 0.0017 | 0.0017 | 0.0020 | 0.0025 | 0.0034 | 0.0043 | 82% |
| W–S | 2.400 | 1 | 0.0017 | 0.0017 | 0.0020 | 0.0025 | 0.0034 | 0.0043 | 82% |
| W–S | 2.400 | 1 | 0.0017 | 0.0017 | 0.0020 | 0.0025 | 0.0034 | 0.0043 | 82% |
| W–S | 2.400 | 1 | 0.0017 | 0.0017 | 0.0020 | 0.0025 | 0.0034 | 0.0043 | 82% |
| W–S | 2.401 | 1 | 0.0017 | 0.0017 | 0.0020 | 0.0025 | 0.0034 | 0.0043 | 82% |
| W–S | 2.401 | 1 | 0.0017 | 0.0017 | 0.0020 | 0.0025 | 0.0034 | 0.0043 | 82% |
| W–S | 2.401 | 1 | 0.0017 | 0.0017 | 0.0020 | 0.0025 | 0.0034 | 0.0043 | 82% |
| W–S | 2.401 | 1 | 0.0017 | 0.0017 | 0.0020 | 0.0025 | 0.0034 | 0.0043 | 82% |
| W–S | 2.402 | 1 | 0.0017 | 0.0017 | 0.0020 | 0.0025 | 0.0034 | 0.0043 | 82% |
| W–S | 2.403 | 1 | 0.0017 | 0.0017 | 0.0020 | 0.0025 | 0.0034 | 0.0043 | 82% |
| W–S | 2.403 | 1 | 0.0017 | 0.0017 | 0.0020 | 0.0025 | 0.0034 | 0.0043 | 82% |
| W–S | 2.404 | 1 | 0.0017 | 0.0017 | 0.0020 | 0.0025 | 0.0034 | 0.0043 | 82% |
| W–S | 2.404 | 1 | 0.0017 | 0.0017 | 0.0020 | 0.0025 | 0.0034 | 0.0043 | 82% |
| W–S | 2.406 | 1 | 0.0017 | 0.0017 | 0.0020 | 0.0025 | 0.0034 | 0.0044 | 82% |
| W–S | 2.407 | 1 | 0.0017 | 0.0018 | 0.0020 | 0.0025 | 0.0034 | 0.0044 | 82% |
| W–S | 2.408 | 1 | 0.0017 | 0.0018 | 0.0021 | 0.0026 | 0.0034 | 0.0044 | 82% |
| W–S | 2.409 | 1 | 0.0017 | 0.0018 | 0.0021 | 0.0026 | 0.0035 | 0.0045 | 82% |
| W–S | 2.409 | 1 | 0.0017 | 0.0018 | 0.0021 | 0.0026 | 0.0035 | 0.0044 | 82% |
| W–S | 2.409 | 1 | 0.0017 | 0.0018 | 0.0021 | 0.0026 | 0.0035 | 0.0045 | 82% |
| W–S | 2.410 | 1 | 0.0017 | 0.0018 | 0.0021 | 0.0026 | 0.0035 | 0.0045 | 82% |
| W–S | 2.410 | 1 | 0.0017 | 0.0018 | 0.0021 | 0.0026 | 0.0035 | 0.0045 | 82% |

Where a shell is narrow, a measurement sees its thermal σ² and the static variance of its lengths added together. By kind, and split at any gap of over 0.2 Å, these are:

| Pair | Contacts in the primitive cell | Mean length (Å) | Static variance (Å²) | Thermal σ² at 20 K (Å²) | At 300 K | Range of lengths (Å) | Range of σ² at 300 K |
| --- | --- | --- | --- | --- | --- | --- | --- |
| Sb–F | 6 | 1.933 | 0.0001 | 0.0019 | 0.0023 | 1.919 to 1.944 | 0.0021 to 0.0024 |
| S–S | 6 | 2.072 | 0.0008 | 0.0022 | 0.0029 | 2.041 to 2.113 | 0.0026 to 0.0033 |
| Sb–S | 12 | 2.473 | 0.0011 | 0.0021 | 0.0037 | 2.401 to 2.507 | 0.0028 to 0.0043 |
| W–S | 36 | 2.402 | 0.0000 | 0.0017 | 0.0025 | 2.395 to 2.410 | 0.0024 to 0.0026 |

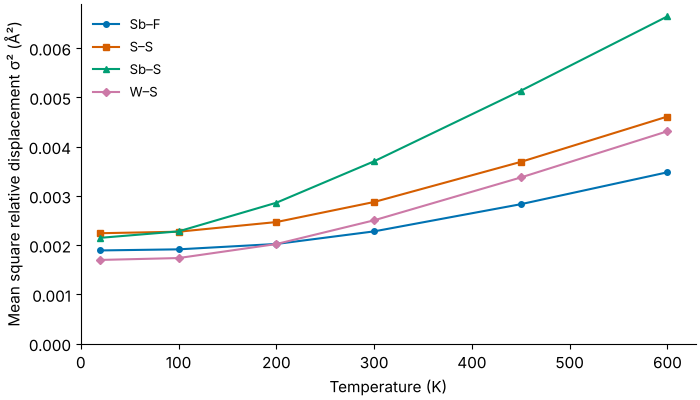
The mean σ² of each kind of near contact in S8. A stiff bond has a small value that rises slowly.

#### Pair distribution

Every pair within 13.5 Å adds a Gaussian of variance σ² at its distance. With ρᵢⱼ(r) the pairs of two elements per Å and per atom, each counted from both of its atoms, ρ the atoms per Å³ and w an element's weight, G(r) = Σ wᵢ·wⱼ·ρᵢⱼ(r)/(⟨w⟩²·r) − 4πr·ρ. Here ρ = 1/21.449. For X-rays w is taken as the atomic number, and for neutrons it is the natural element's scattering length in pymatgen's table. At 300 K, in 1/Å²:

| r (Å) | X-rays | neutrons |
| --- | --- | --- |
| 1.20 | −0.70 | −0.70 |
| 1.30 | −0.76 | −0.76 |
| 1.40 | −0.82 | −0.82 |
| 1.50 | −0.88 | −0.88 |
| 1.60 | −0.94 | −0.94 |
| 1.70 | −1.00 | −1.00 |
| 1.80 | −1.04 | −0.99 |
| 1.90 | −0.54 | 0.92 |
| 2.00 | −0.76 | 0.00 |
| 2.10 | −0.98 | −0.82 |
| 2.20 | −1.25 | −1.23 |
| 2.30 | −0.15 | −0.56 |
| 2.40 | 7.81 | 4.63 |
| 2.50 | 1.02 | 1.02 |
| 2.60 | −1.16 | −0.13 |
| 2.70 | −1.42 | −0.12 |
| 2.80 | −1.45 | −0.43 |
| 2.90 | −1.44 | −0.69 |
| 3.00 | −0.69 | −0.34 |
| 3.10 | 8.88 | 2.77 |
| 3.20 | 7.87 | 2.48 |
| 3.30 | −0.79 | −0.33 |
| 3.40 | −1.33 | −0.62 |
| 3.50 | −1.23 | −0.54 |
| 3.60 | −1.26 | −0.54 |
| 3.70 | −1.35 | −0.61 |
| 3.80 | −0.95 | −0.44 |
| 3.90 | 1.27 | 0.80 |
| 4.00 | 1.51 | 0.84 |
| 4.10 | −1.08 | −0.78 |
| 4.20 | −1.73 | −1.19 |
| 4.30 | −1.65 | −1.03 |
| 4.40 | −1.09 | −0.18 |
| 4.50 | −1.04 | −0.20 |
| 4.60 | −1.39 | −0.88 |
| 4.70 | −1.39 | −0.95 |
| 4.80 | −1.28 | −0.87 |
| 4.90 | −0.57 | −0.43 |
| 5.00 | 2.97 | 1.78 |
| 5.10 | 3.56 | 2.29 |
| 5.20 | −0.10 | 0.27 |
| 5.30 | −0.38 | 0.19 |
| 5.40 | 4.21 | 1.62 |
| 5.50 | 4.07 | 1.54 |
| 5.60 | −0.58 | 0.00 |
| 5.70 | −1.33 | −0.48 |
| 5.80 | −1.39 | −0.68 |
| 5.90 | −1.45 | −0.86 |
| 6.00 | −1.60 | −1.05 |
| 6.10 | −1.64 | −1.08 |
| 6.20 | 0.62 | −0.11 |
| 6.30 | 4.13 | 1.10 |
| 6.40 | 0.23 | −0.30 |
| 6.50 | −1.45 | −1.02 |
| 6.60 | −0.36 | −0.38 |
| 6.70 | 2.17 | 1.16 |
| 6.80 | 1.62 | 0.85 |
| 6.90 | −0.58 | −0.34 |
| 7.00 | −1.06 | −0.37 |
| 7.10 | −1.25 | −0.53 |
| 7.20 | −1.50 | −0.89 |
| 7.30 | −1.22 | −0.78 |
| 7.40 | −0.22 | −0.19 |
| 7.50 | −0.58 | −0.43 |
| 7.60 | −1.53 | −1.04 |
| 7.70 | −1.70 | −1.14 |
| 7.80 | −1.61 | −1.05 |
| 7.90 | −1.11 | −0.69 |
| 8.00 | 0.70 | 0.42 |

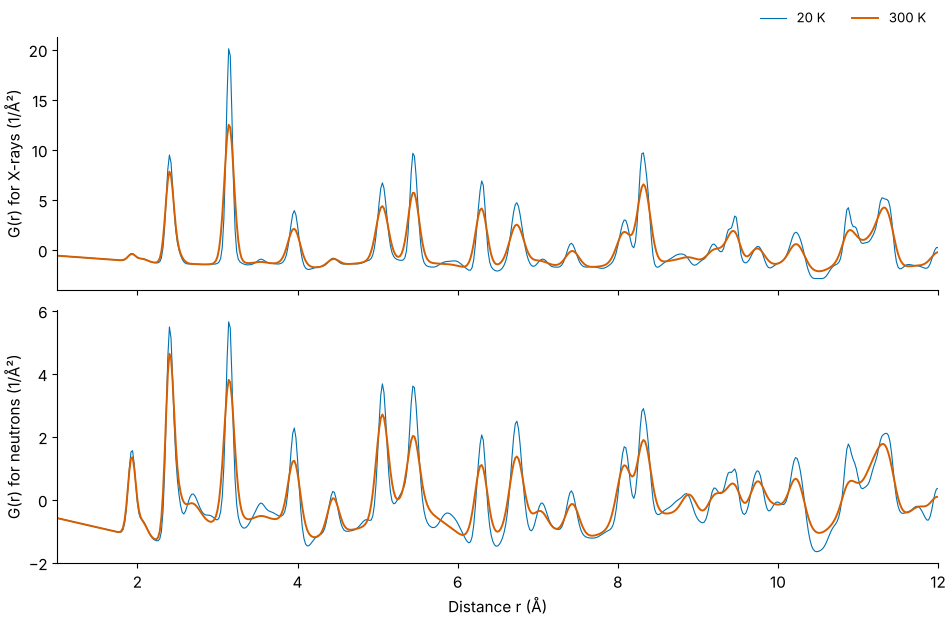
The reduced pair distribution function of S8 at 20 and 300 K, weighted for X-rays and for neutrons. The peaks' widths come from harmonic vibration alone, with no instrument's blur.

#### Kinetic energies and isotopes

An atom's kinetic energy K is half of its share of every mode's energy, and its mean force constant is its mass times its mean square angular frequency. K exceeds the classical 3kT/2 by an amount that, when hot, goes as the force constant over the mass, so among one element's sites the stiffest draws the heavy isotopes most. Modes too soft to count elsewhere are given their classical energy here. For a nominal isotope one unit heavier than the element's mean mass m, whether or not it has one, ln β = (K/kT − 3/2)/(m + 1), to first order in the mass. For the first site below at 300 K that is (45.957/25.852 − 1.5)/(19.00 + 1) = 13.89×10⁻³. Between two phases at equilibrium the difference of their 1000 ln β is the vibrational part of the fractionation, per thousand. In the heaviest elements the nucleus's size matters more.

| Element | Atoms | Nearest neighbour (Å) | K at 20 K (meV) | K at 300 K | K at 600 K | Force constant (N/m) | 1000 ln β at 300 K | At 600 K |
| --- | --- | --- | --- | --- | --- | --- | --- | --- |
| F | 1 | 1.944 | 24.809 | 45.957 | 81.367 | 117 | 13.89 | 3.69 |
| F | 1 | 1.919 | 25.197 | 46.562 | 81.730 | 129 | 15.06 | 4.04 |
| F | 1 | 1.934 | 25.634 | 46.361 | 81.593 | 124 | 14.67 | 3.90 |
| F | 1 | 1.939 | 25.514 | 46.245 | 81.524 | 122 | 14.44 | 3.84 |
| F | 1 | 1.923 | 24.921 | 46.396 | 81.636 | 126 | 14.73 | 3.95 |
| F | 1 | 1.938 | 25.058 | 46.125 | 81.465 | 120 | 14.21 | 3.78 |
| S | 1 | 2.041 | 22.576 | 44.922 | 80.794 | 168 | 7.19 | 1.89 |
| S | 1 | 2.408 | 21.147 | 43.567 | 80.023 | 127 | 5.60 | 1.44 |
| S | 1 | 2.041 | 22.096 | 44.317 | 80.450 | 149 | 6.48 | 1.69 |
| S | 1 | 2.065 | 21.137 | 44.645 | 80.652 | 160 | 6.86 | 1.81 |
| S | 1 | 2.473 | 21.083 | 43.354 | 79.906 | 121 | 5.35 | 1.37 |
| S | 1 | 2.468 | 20.785 | 43.274 | 79.865 | 118 | 5.26 | 1.35 |
| S | 1 | 2.041 | 22.332 | 44.384 | 80.484 | 151 | 6.56 | 1.71 |
| S | 1 | 2.064 | 22.286 | 44.194 | 80.377 | 146 | 6.34 | 1.65 |
| S | 1 | 2.398 | 31.806 | 47.498 | 82.081 | 233 | 10.20 | 2.65 |
| S | 1 | 2.399 | 31.652 | 47.418 | 82.038 | 231 | 10.11 | 2.62 |
| S | 1 | 2.400 | 31.618 | 47.400 | 82.028 | 230 | 10.09 | 2.62 |
| S | 1 | 2.399 | 31.811 | 47.500 | 82.082 | 233 | 10.21 | 2.65 |
| S | 1 | 2.396 | 31.783 | 47.490 | 82.077 | 233 | 10.19 | 2.64 |
| S | 1 | 2.399 | 31.739 | 47.461 | 82.061 | 232 | 10.16 | 2.64 |
| S | 1 | 2.064 | 20.934 | 44.552 | 80.601 | 158 | 6.76 | 1.78 |
| S | 1 | 2.065 | 22.470 | 44.245 | 80.403 | 147 | 6.40 | 1.67 |
| S | 1 | 2.401 | 21.569 | 43.714 | 80.100 | 131 | 5.78 | 1.49 |
| S | 1 | 2.041 | 22.246 | 44.814 | 80.737 | 165 | 7.06 | 1.86 |
| S | 1 | 2.396 | 32.006 | 47.604 | 82.138 | 236 | 10.33 | 2.68 |
| S | 1 | 2.399 | 31.847 | 47.519 | 82.092 | 234 | 10.23 | 2.65 |
| S | 1 | 2.397 | 31.860 | 47.526 | 82.096 | 234 | 10.24 | 2.66 |
| S | 1 | 2.395 | 32.065 | 47.635 | 82.155 | 237 | 10.36 | 2.69 |
| S | 1 | 2.399 | 31.728 | 47.454 | 82.057 | 232 | 10.15 | 2.63 |
| S | 1 | 2.395 | 31.768 | 47.481 | 82.072 | 233 | 10.18 | 2.64 |
| Sb | 1 | 1.919 | 13.937 | 42.170 | 79.363 | 357 | 1.07 | 0.28 |
| Sb | 1 | 2.468 | 11.023 | 40.385 | 78.376 | 160 | 0.51 | 0.13 |
| Sb | 1 | 2.473 | 10.890 | 40.369 | 78.368 | 158 | 0.50 | 0.13 |
| Sb | 1 | 2.408 | 11.132 | 40.505 | 78.440 | 172 | 0.54 | 0.14 |
| Sb | 1 | 2.401 | 11.158 | 40.478 | 78.426 | 169 | 0.54 | 0.14 |
| Sb | 1 | 1.923 | 13.950 | 42.159 | 79.357 | 356 | 1.07 | 0.28 |
| W | 1 | 2.397 | 16.804 | 41.890 | 79.156 | 471 | 0.65 | 0.17 |
| W | 1 | 2.398 | 16.784 | 41.875 | 79.147 | 468 | 0.65 | 0.17 |
| W | 1 | 2.395 | 16.812 | 41.895 | 79.158 | 472 | 0.65 | 0.17 |
| W | 1 | 2.395 | 16.833 | 41.896 | 79.159 | 472 | 0.65 | 0.17 |
| W | 1 | 2.396 | 16.822 | 41.899 | 79.160 | 472 | 0.65 | 0.17 |
| W | 1 | 2.396 | 16.813 | 41.887 | 79.154 | 470 | 0.65 | 0.17 |

### Limits

As a test, six supercells were drawn from the harmonic phonons' own distribution of displacements, with zero-point motion. This is the rms force that the harmonic constants miss in them, as a share of the whole, at the first of 100, 300 and 600 K where it passes 40%. A large share need not shift an element's mean frequency much.

| T (K) | All atoms of S8 | F | S | Sb | W |
| --- | --- | --- | --- | --- | --- |
| 300 | 32% | 57% | 28% | 42% | 14% |
| 600 | 48% | 76% | 37% | 72% | 17% |

The motion is harmonic, so the peaks are symmetric. These values have no error bar of their own. With the force constants interpolated between the supercell's own wave vectors, S8 has imaginary modes down to 0.09i THz, which are left out of any sum that meets them. At q = (0, 1/6, 0) in the conventional cell's reciprocal axes, interpolation gives 0.09i THz, and a supercell that holds that wave vector gives 0.19 THz. So that mode is an artefact of the interpolation. In S8 48% of the rms force at 600 K isn't harmonic, so its values at that temperature and above are rough. For F in S8 57% of the rms force isn't harmonic at 300 K, so that element's motion is rough from there. No separate long-range electric term is added to the phonons, so the splitting of longitudinal from transverse optical modes is missing at Γ and rough near it.

## Optical properties of SbWS4F in polymorph S8

It is one ordered structure, in space group P1.

#### Set-up

The cell has 42 atoms, and these vectors in Å, which fix the axes x, y and z and all fractional coordinates: a₁ = (5.5029, -0.0010, -0.0099); a₂ = (-0.0164, 9.4410, 0.0103); a₃ = (-2.6717, -3.1908, 17.5117). The ground state is that of r²SCAN+rVV10 in VASP, at 600 eV on a 3×2×1 mesh, with 360 valence electrons.

```
       N       E                     dE             d eps       ncg     rms          rms(c)
DAV:   1    -0.712870456162E+03   -0.71287E+03   -0.11134E+01  3030   0.167E+01    0.783E+01
DAV:   2    -0.712833478428E+03    0.36978E-01   -0.93187E-01  3540   0.841E+00    0.486E+01
DAV:   3    -0.712873588494E+03   -0.40110E-01   -0.46286E-01  3525   0.589E+00    0.199E+00
DAV:   4    -0.712841640860E+03    0.31948E-01   -0.12067E-01  3465   0.291E+00    0.767E-01
DAV:   5    -0.712839760320E+03    0.18805E-02   -0.46464E-02  3435   0.145E+00    0.456E-01
DAV:   6    -0.712839741583E+03    0.18737E-04   -0.74692E-03  3465   0.410E-01    0.279E-01
DAV:   7    -0.712839843436E+03   -0.10185E-03   -0.12481E-03  3345   0.265E-01    0.140E-01
DAV:   8    -0.712839828176E+03    0.15260E-04   -0.32456E-04  2895   0.103E-01    0.586E-02
DAV:   9    -0.712839812245E+03    0.15931E-04   -0.78772E-05  1965   0.720E-02    0.323E-02
DAV:  10    -0.712839807075E+03    0.51703E-05   -0.23345E-05  1620   0.596E-02
   1 F= -.71283981E+03 E0= -.71283981E+03  d E =-.331016E-37
```

Its density was then held while many empty bands were found on other meshes. ε₂ is the sum of the squared dipoles of all the vertical transitions at each energy, broadened by Gaussians of 0.1 eV, since tetrahedra need too much memory in so large a cell. This treats electrons and holes as independent, so it has no excitons, no local fields and no transitions that need a phonon. These are the optical run's main settings.

```
ENCUT = 600
NBANDS = 437
ISMEAR = 0
SIGMA = 0.1
METAGGA = R2SCAN
LUSE_VDW = True
BPARAM = 11.95
CPARAM = 0.0093
ICHARG = 11
LOPTICS = True
OMEGAMAX = 120
NEDOS = 12001
CSHIFT = 1e-06
```

#### Convergence

Both meshes are moved off Γ by half a step, along each axis that has more than one point. A point that lies right on a light band's edge gives that edge too much weight, and here the edge is at Γ.

On the 4×2×1 mesh VASP's real part begins with the static tensor:

```
  frequency dependent      REAL DIELECTRIC FUNCTION (independent particle, no local field effects) density-density
     E(ev)        X           Y           Z
    0.000000   10.356549    8.628254    6.134378
```

On the 6×3×2 mesh VASP's real part begins with the static tensor:

```
  frequency dependent      REAL DIELECTRIC FUNCTION (independent particle, no local field effects) density-density
     E(ev)        X           Y           Z
    0.000000    9.773637    8.792179    6.155552
```

| Mesh | Distinct points | Bands | Complete to (eV) | Least direct gap (eV) | ε₁(0) along x | Along y | Along z | Mean |
| --- | --- | --- | --- | --- | --- | --- | --- | --- |
| 4×2×1 | 4 | 450 | 22.23 | 2.006 | 10.354 | 8.626 | 6.133 | 8.371 |
| 6×3×2 | 18 | 480 | 23.64 | 1.974 | 9.770 | 8.789 | 6.155 | 8.238 |

A run is complete up to its top band's lowest level, measured from the valence top. VASP rounds the number of bands up to suit its processors, so two meshes can have unlike numbers. The finer mesh is the one used from here on. As a check, the static limit was also summed directly from the dipoles at the mesh's points, as ε = 1 + (8π e²/V) Σ w r²/ΔE, where r² is the squared dipole as a mean over x, y and z, with e² = 14.400 eV Å, V = 909.70 Å³ and w each point's weight with its spins. That gives 8.238, against 8.240 from VASP. Up to 20 eV, where both runs are complete, this sum is 8.303 on the coarser mesh and 8.163 on the finer. The table shows how this sum and the oscillator strengths build up with the transitions' energy.

| Up to (eV) | ε₁(0) so far | Electrons' worth of strength |
| --- | --- | --- |
| 2 | 1.043 | 0.11 |
| 3 | 2.194 | 5.20 |
| 4 | 3.782 | 17.52 |
| 5 | 4.748 | 30.53 |
| 6 | 5.629 | 48.01 |
| 7 | 6.352 | 68.09 |
| 8 | 6.758 | 83.03 |
| 9 | 7.090 | 98.75 |
| 10 | 7.399 | 117.11 |
| 12 | 7.779 | 147.01 |
| 14 | 7.973 | 168.20 |
| 16 | 8.079 | 183.74 |
| 18 | 8.133 | 193.95 |
| 20 | 8.163 | 201.21 |
| 22 | 8.181 | 206.34 |
| 24 | 8.193 | 210.41 |
| 26 | 8.200 | 213.46 |
| 28 | 8.205 | 215.45 |
| 30 | 8.206 | 216.26 |
| all | 8.238 | 257.69 |

A complete set of bands would give about the cell's 360 electrons, so 102 are missing, all in transitions above 23.64 eV. One electron's strength at the energy ΔE adds (4π e² ħ²/mV)/ΔE² = 1.52 eV²/ΔE² to the static permittivity. So the permittivity here is too low, by at most 102 × 1.52/23.64² = 0.28, and by less as far as those transitions lie higher.

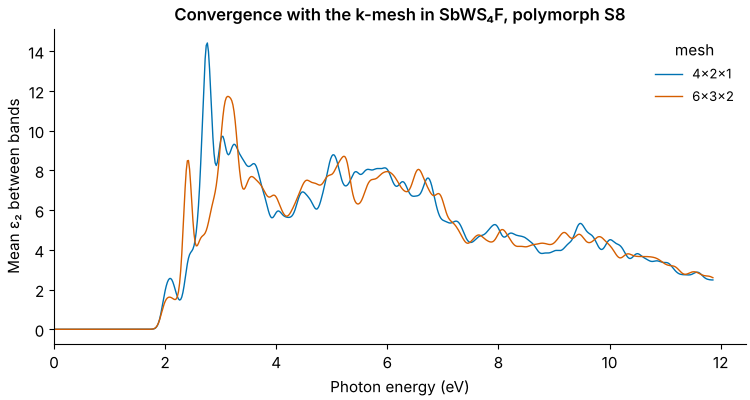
The mean ε₂ of transitions between bands on each k-mesh, as calculated, with no shift and no further smoothing.

#### The gap

The band edges were sought on the finer mesh and in a further run at the held density, at Γ and at the band edges' own points. These are VASP's levels in eV round the gap, where the edges and the least direct gap lie.

```
 k-point     7 :       0.0833    0.5000    0.2500
  band No.  band energies     occupation
    179       4.1228      2.00000
    180       4.1994      2.00000
    181       6.2482      0.00000
    182       6.4022      0.00000
 k-point     3 :       0.0000    0.0000    0.0000
  band No.  band energies     occupation
    179       4.0041      2.00000
    180       4.0684      2.00000
    181       5.9350      0.00000
    182       5.9378      0.00000
```

So r²SCAN+rVV10 has the valence top at (0.083, 0.5, 0.25) and the conduction bottom at Γ, and its gap is 5.9350 − 4.1994 = 1.736 eV. The least direct gap is 1.867 eV, at Γ.

A semilocal functional tends to make gaps too narrow, so the levels were calculated again in the hybrid HSE06. A gap needs fewer k-points than a spectrum does. It was run at 500 eV on a 3×2×1 mesh, with the band edges' own points added at no weight where the mesh lacks them. r²SCAN was run first with the same settings and no rVV10, to give the starting orbitals and a gap to compare with.

```
 k-point     3 :       0.0000    0.5000    0.0000
  band No.  band energies     occupation
    179       4.1629      2.00000
    180       4.2304      2.00000
    181       6.3272      0.00000
    182       6.3868      0.00000
 k-point     1 :       0.0000    0.0000    0.0000
  band No.  band energies     occupation
    179       4.0195      2.00000
    180       4.0844      2.00000
    181       5.9507      0.00000
    182       5.9536      0.00000
```

Its gap is 5.9507 − 4.2304 = 1.720 eV, and its least direct gap among these few points 1.866 eV. The hybrid then took these settings and cycles.

```
ENCUT = 500
NBANDS = 224
GGA = PE
LHFCALC = True
HFSCREEN = 0.20787
PRECFOCK = Fast
```

```
       N       E                     dE             d eps       ncg     rms          rms(c)
DAV:   1    -0.309724595734E+03   -0.30972E+03   -0.93692E+00  3200   0.125E+01    0.105E+02
DAV:   2    -0.309834510181E+03   -0.10991E+00   -0.11077E+00  4400   0.614E+00    0.116E+02
DAV:   3    -0.309814333227E+03    0.20177E-01   -0.89593E-02  3904   0.119E+00    0.975E+01
DAV:   4    -0.309808230519E+03    0.61027E-02   -0.26097E-02  3776   0.709E-01    0.753E+01
DAV:   5    -0.309805201624E+03    0.30289E-02   -0.56553E-03  3024   0.413E-01    0.571E+01
DAV:   6    -0.309803710718E+03    0.14909E-02   -0.17095E-03  2096   0.343E-01    0.426E+01
DAV:   7    -0.309803180128E+03    0.53059E-03   -0.16937E-03  1744   0.420E-01    0.319E+01
DAV:   8    -0.309803075886E+03    0.10424E-03   -0.20644E-03  1840   0.440E-01
   1 F= -.30980308E+03 E0= -.30980308E+03  d E =-.691259E-37
```

These are its levels at every point that was run.

```
 k-point     1 :       0.0000    0.0000    0.0000
  band No.  band energies     occupation
    179       3.7440      2.00000
    180       3.8034      2.00000
    181       6.1068      0.00000
    182       6.1105      0.00000
 k-point     2 :       0.3333    0.0000    0.0000
  band No.  band energies     occupation
    179       3.5693      2.00000
    180       3.6077      2.00000
    181       6.3233      0.00000
    182       6.4440      0.00000
 k-point     3 :       0.0000    0.5000    0.0000
  band No.  band energies     occupation
    179       3.7836      2.00000
    180       3.8511      2.00000
    181       6.5718      0.00000
    182       6.6315      0.00000
 k-point     4 :       0.3333    0.5000    0.0000
  band No.  band energies     occupation
    179       3.5967      2.00000
    180       3.6784      2.00000
    181       6.3523      0.00000
    182       6.4203      0.00000
 k-point     5 :       0.0000    0.3333    0.5000
  band No.  band energies     occupation
    179       3.7265      2.00000
    180       3.8390      2.00000
    181       6.4607      0.00000
    182       6.5418      0.00000
```

The valence top lies at (0, 0.5, 0) and the conduction bottom at Γ, so the gap is 6.1068 − 3.8511 = 2.256 eV. Among these points the least direct gap is 2.303 eV, at Γ. At the same settings the hybrid thus changes the gap by +0.535 eV. Those settings, with no rVV10, a lower cutoff and fewer points, take the gap from r²SCAN+rVV10's 1.736 to 1.720 eV, which no error bar here covers. Against the gap of the spectrum's own bands, HSE06's lies 2.2557 − 1.7356 = 0.5201 eV higher. Moving all their empty levels up by that puts their least direct gap at 1.867 + 0.520 = 2.39 eV.

For an error bar both were run again on a 2×2×1 mesh. First r²SCAN, then HSE06:

```
 k-point     3 :       0.0000    0.5000    0.0000
  band No.  band energies     occupation
    179       4.1688      2.00000
    180       4.2346      2.00000
    181       6.3317      0.00000
    182       6.3906      0.00000
 k-point     1 :       0.0000    0.0000    0.0000
  band No.  band energies     occupation
    179       4.0258      2.00000
    180       4.0921      2.00000
    181       5.9562      0.00000
    182       5.9593      0.00000
```

```
 k-point     3 :       0.0000    0.5000    0.0000
  band No.  band energies     occupation
    179       3.7864      2.00000
    180       3.8527      2.00000
    181       6.5799      0.00000
    182       6.6390      0.00000
 k-point     1 :       0.0000    0.0000    0.0000
  band No.  band energies     occupation
    179       3.7397      2.00000
    180       3.8102      2.00000
    181       6.1285      0.00000
    182       6.1320      0.00000
```

Here the gaps are 5.9562 − 4.2346 = 1.722 eV and 6.1285 − 3.8527 = 2.276 eV, so the hybrid's change is +0.554 eV. HSE06's gaps on the two meshes differ by |2.2557 − 2.2758| = 0.0201 eV.

Heavy atoms' orbitals make up part of the band edges, so r²SCAN was also run with spinors and spin–orbit coupling, self-consistently on a 2×2×1 mesh with the band edges' own points added. These are the edges without the coupling, and then with it, where each level holds one electron.

```
 k-point     3 :       0.0000    0.5000    0.0000
  band No.  band energies     occupation
    179       4.1686      2.00000
    180       4.2345      2.00000
    181       6.3317      0.00000
    182       6.3907      0.00000
 k-point     1 :       0.0000    0.0000    0.0000
  band No.  band energies     occupation
    179       4.0257      2.00000
    180       4.0922      2.00000
    181       5.9566      0.00000
    182       5.9597      0.00000
```

```
 k-point     3 :       0.0000    0.5000    0.0000
  band No.  band energies     occupation
    357       4.1641      1.00000
    358       4.1641      1.00000
    359       4.2292      1.00000
    360       4.2292      1.00000
    361       6.2896      0.00000
    362       6.2896      0.00000
    363       6.3580      0.00000
    364       6.3580      0.00000
 k-point     1 :       0.0000    0.0000    0.0000
  band No.  band energies     occupation
    357       4.0927      1.00000
    358       4.0927      1.00000
    359       4.1677      1.00000
    360       4.1677      1.00000
    361       5.9011      0.00000
    362       5.9011      0.00000
    363       5.9320      0.00000
    364       5.9320      0.00000
```

The gap goes from 5.9566 − 4.2345 = 1.722 eV to 5.9011 − 4.2292 = 1.672 eV, a change of -0.050 eV. Added to HSE06's gap, that gives 2.21 eV. The spectrum below leaves the coupling out.

#### Which transitions are allowed

A transition's oscillator strength along an axis is f = ΔE |r|² / (ħ²/2m), with r the dipole between its two states, read from VASP's file WAVEDER. It is added up over degenerate levels, for one spin. ħ²/2m is 3.810 eV Å². Here and below, physical constants are CODATA's. V1 is the highest filled band and C1 the lowest empty one. Here a transition counts as allowed if f reaches 0.05 along some axis, as forbidden if it stays under 0.001, and as weak in between. These are the lowest at the points of the further run, among those from at most the 11 highest filled bands to at most the 7 lowest empty ones, with r²SCAN+rVV10's own energies.

At (-0.417, 0.5, 0.25):

| ΔE (eV) | From | To | r² along x, y, z (Å²) | f along x | f along y | f along z | Kind |
| --- | --- | --- | --- | --- | --- | --- | --- |
| 1.974 | V1 (S p 71% and Sb p 16%) | C1 (Sb p 46%, W d 29% and S p 11%) | 0.6452, 0.1307, 0.0575 | 0.3343 | 0.0677 | 0.0298 | allowed |
| 2.026 | V1 (S p 71% and Sb p 16%) | C2 (W d 55%, S p 18% and Sb p 16%) | 0.0684, 0.0412, 0.0603 | 0.0364 | 0.0219 | 0.0321 | weak |
| 2.048 | V2 (S p 69% and Sb p 19%) | C1 (Sb p 46%, W d 29% and S p 11%) | 0.1086, 0.0042, 0.0527 | 0.0584 | 0.0022 | 0.0283 | allowed |
| 2.100 | V2 (S p 69% and Sb p 19%) | C2 (W d 55%, S p 18% and Sb p 16%) | 0.1336, 0.0611, 0.0051 | 0.0736 | 0.0337 | 0.0028 | allowed |
| 2.128 | V1 (S p 71% and Sb p 16%) | C3 (W d 60% and S p 23%) | 0.1453, 0.0003, 0.1019 | 0.0812 | 0.0002 | 0.0569 | allowed |
| 2.149 | V1 (S p 71% and Sb p 16%) | C4 (W d 47%, Sb p 25% and S p 19%) | 0.3942, 0.0311, 0.0130 | 0.2223 | 0.0175 | 0.0073 | allowed |
| 2.202 | V2 (S p 69% and Sb p 19%) | C3 (W d 60% and S p 23%) | 0.1037, 0.0312, 0.0181 | 0.0599 | 0.0180 | 0.0105 | allowed |
| 2.207 | V1 (S p 71% and Sb p 16%) | C5 (W d 58%, S p 18% and Sb p 16%) | 0.1628, 0.0186, 0.0607 | 0.0943 | 0.0108 | 0.0352 | allowed |
| 2.223 | V2 (S p 69% and Sb p 19%) | C4 (W d 47%, Sb p 25% and S p 19%) | 0.1143, 0.0155, 0.0084 | 0.0667 | 0.0090 | 0.0049 | allowed |
| 2.276 | V1 (S p 71% and Sb p 16%) | C6 (Sb p 40%, W d 29% and S p 18%) | 0.0472, 0.0035, 0.0079 | 0.0282 | 0.0021 | 0.0047 | weak |
| 2.280 | V2 (S p 69% and Sb p 19%) | C5 (W d 58%, S p 18% and Sb p 16%) | 0.2063, 0.0001, 0.0060 | 0.1235 | 0.0001 | 0.0036 | allowed |
| 2.350 | V2 (S p 69% and Sb p 19%) | C6 (Sb p 40%, W d 29% and S p 18%) | 0.9610, 0.0447, 0.0481 | 0.5927 | 0.0276 | 0.0297 | allowed |

At (0, 0.333, 0.5):

| ΔE (eV) | From | To | r² along x, y, z (Å²) | f along x | f along y | f along z | Kind |
| --- | --- | --- | --- | --- | --- | --- | --- |
| 1.995 | V1 (S p 65% and Sb p 15%) | C1 (W d 50%, S p 21% and Sb p 19%) | 0.0002, 0.0308, 0.0402 | 0.0001 | 0.0162 | 0.0211 | weak |
| 2.086 | V2 (S p 72% and Sb p 17%) | C1 (W d 50%, S p 21% and Sb p 19%) | 0.0011, 0.2423, 0.0000 | 0.0006 | 0.1327 | 0.0000 | allowed |
| 2.105 | V1 (S p 65% and Sb p 15%) | C2 (W d 65%, S p 17% and Sb p 10%) | 0.0025, 0.0078, 0.1159 | 0.0014 | 0.0043 | 0.0640 | allowed |
| 2.162 | V1 (S p 65% and Sb p 15%) | C3 (W d 84%) | 0.0472, 0.0192, 0.0048 | 0.0268 | 0.0109 | 0.0027 | weak |
| 2.171 | V1 (S p 65% and Sb p 15%) | C4 (W d 81% and S p 10%) | 0.0168, 0.0179, 0.0223 | 0.0096 | 0.0102 | 0.0127 | weak |
| 2.196 | V2 (S p 72% and Sb p 17%) | C2 (W d 65%, S p 17% and Sb p 10%) | 0.0007, 0.0219, 0.0082 | 0.0004 | 0.0126 | 0.0047 | weak |
| 2.253 | V2 (S p 72% and Sb p 17%) | C3 (W d 84%) | 0.0077, 0.0458, 0.0036 | 0.0045 | 0.0271 | 0.0022 | weak |
| 2.263 | V2 (S p 72% and Sb p 17%) | C4 (W d 81% and S p 10%) | 0.0027, 0.0850, 0.0036 | 0.0016 | 0.0505 | 0.0021 | allowed |
| 2.288 | V3 (W d 75% and S p 19%) | C1 (W d 50%, S p 21% and Sb p 19%) | 0.0009, 0.0059, 0.0404 | 0.0005 | 0.0035 | 0.0243 | weak |
| 2.352 | V1 (S p 65% and Sb p 15%) | C5 (W d 45%, S p 23% and Sb p 21%) | 0.0091, 0.0141, 0.0167 | 0.0056 | 0.0087 | 0.0103 | weak |
| 2.398 | V3 (W d 75% and S p 19%) | C2 (W d 65%, S p 17% and Sb p 10%) | 0.0004, 0.0051, 0.0110 | 0.0002 | 0.0032 | 0.0069 | weak |
| 2.443 | V2 (S p 72% and Sb p 17%) | C5 (W d 45%, S p 23% and Sb p 21%) | 0.0010, 0.0600, 0.0174 | 0.0006 | 0.0384 | 0.0112 | weak |

At Γ:

| ΔE (eV) | From | To | r² along x, y, z (Å²) | f along x | f along y | f along z | Kind |
| --- | --- | --- | --- | --- | --- | --- | --- |
| 1.867 | V1 (W d 49%, S p 32% and Sb p 11%) | C1 (W d 86%) | 0.0715, 0.0094, 0.0000 | 0.0350 | 0.0046 | 0.0000 | weak |
| 1.869 | V1 (W d 49%, S p 32% and Sb p 11%) | C2 (W d 86%) | 0.0099, 0.0589, 0.0000 | 0.0049 | 0.0289 | 0.0000 | weak |
| 1.931 | V2 (S p 56%, Sb p 18% and W d 16%) | C1 (W d 86%) | 0.0311, 0.6206, 0.0000 | 0.0158 | 0.3145 | 0.0000 | allowed |
| 1.934 | V2 (S p 56%, Sb p 18% and W d 16%) | C2 (W d 86%) | 0.5318, 0.0380, 0.0000 | 0.2699 | 0.0193 | 0.0000 | allowed |
| 1.981 | V1 (W d 49%, S p 32% and Sb p 11%) | C3 (W d 66% and S p 20%) | 0.0002, 0.0001, 0.0315 | 0.0001 | 0.0000 | 0.0164 | weak |
| 1.985 | V3 (W d 46% and S p 38%) | C1 (W d 86%) | 0.5092, 0.0580, 0.0000 | 0.2652 | 0.0302 | 0.0000 | allowed |
| 1.986 | V1 (W d 49%, S p 32% and Sb p 11%) | C4 (W d 69% and S p 21%) | 0.0001, 0.0005, 0.0159 | 0.0001 | 0.0003 | 0.0083 | weak |
| 1.988 | V3 (W d 46% and S p 38%) | C2 (W d 86%) | 0.0495, 0.6062, 0.0000 | 0.0258 | 0.3163 | 0.0000 | allowed |
| 2.008 | V4 (W d 84% and S p 14%) | C1 (W d 86%) | 4.8473, 0.3973, 0.0000 | 2.5550 | 0.2094 | 0.0000 | allowed |
| 2.011 | V4 (W d 84% and S p 14%) | C2 (W d 86%) | 0.3871, 4.9586, 0.0000 | 0.2043 | 2.6173 | 0.0000 | allowed |
| 2.015 | V5 (W d 78% and S p 17%) | C1 (W d 86%) | 0.2674, 4.7549, 0.0000 | 0.1414 | 2.5151 | 0.0000 | allowed |
| 2.018 | V5 (W d 78% and S p 17%) | C2 (W d 86%) | 4.5689, 0.2461, 0.0000 | 2.4201 | 0.1303 | 0.0000 | allowed |

The lowest transition, at Γ, goes from W d 49%, S p 32% and Sb p 11% to W d 86%. It is weak, with f = 0.035 along x. The lowest allowed one at the points listed lies 0.064 eV higher, at Γ.

#### The spectrum

These are rows of VASP's imaginary part, every 0.1 eV and then every 0.5, on the 6×3×2 mesh, from just under the gap, before any shift.

```
  frequency dependent IMAGINARY DIELECTRIC FUNCTION (independent particle, no local field effects) density-density
     E(ev)      X         Y         Z
    1.600000    0.000001    0.000000    0.000000
    1.700000    0.000735    0.000065    0.000022
    1.800000    0.076695    0.007055    0.002484
    1.900000    1.179373    0.133789    0.052676
    2.000000    3.294609    0.588592    0.274279
    2.100000    3.358479    0.950457    0.498088
    2.200000    2.844277    1.338287    0.549103
    2.300000    6.849939    4.301876    0.654025
    2.400000   13.465462   11.077042    1.006204
    2.500000    8.280459    6.695279    1.098733
    2.600000    8.617899    3.253665    1.093833
    2.700000    9.063853    3.835636    1.308093
    2.800000   10.317672    5.139758    1.458490
    2.900000   12.356859    6.896695    1.483053
    3.000000   14.986127   11.776271    1.547243
    3.100000   18.019329   15.298118    1.677899
    3.200000   17.618927   14.953589    2.015076
    3.300000   13.492536   11.897557    2.331112
    3.400000   10.320065    8.665437    2.330326
    3.500000   10.592862    9.296822    2.683536
    3.600000    9.983052    9.843235    2.977687
    3.700000    9.525428    9.215375    3.290489
    3.800000    8.518552    8.656797    3.502735
    3.900000    8.451401    8.306069    3.261076
    4.000000    8.979797    7.693044    3.225492
    4.100000    8.267337    6.517711    3.251820
    4.200000    7.631117    6.028288    3.489638
    4.300000    7.566714    6.788944    3.925810
    4.400000    7.810903    8.080871    4.348233
    4.500000    8.422684    9.148599    4.696865
    4.600000    8.817418    8.965385    4.494308
    4.700000    9.085323    8.621815    4.240768
    4.800000    9.204539    8.401474    4.284271
    4.900000   10.316682    7.953612    4.656764
    5.000000    9.395047    8.553730    5.501074
    5.100000    8.531217   10.376358    5.817420
    5.200000    9.440860    9.992610    6.545365
    5.300000    9.056645    8.427446    6.771315
    5.400000    7.060298    6.798204    5.944498
    5.500000    6.503350    6.470154    6.104167
    5.600000    7.119320    7.208276    6.530197
    5.700000    7.600894    7.738518    7.188598
    5.800000    7.135015    8.182007    7.444354
    5.900000    6.619864    9.111565    7.787406
    6.000000    6.523481    8.463482    8.813534
    6.100000    6.332267    7.294039    9.722678
    6.200000    5.718137    7.042382    9.329651
    6.300000    5.300784    7.031123    8.628233
    6.400000    5.032361    6.783998    9.304759
    6.500000    4.955000    6.530513   11.874342
    6.600000    4.995624    6.641770   12.275753
    6.700000    4.976925    6.952245   10.024807
    6.800000    4.928765    6.780562    8.587117
    6.900000    4.972865    6.962261    8.518976
    7.000000    4.883960    6.301467    8.178928
    7.100000    4.860724    5.685129    6.288807
    7.200000    5.245319    5.617474    5.055702
    7.300000    4.907840    5.291276    4.454429
    7.400000    4.081842    4.758008    4.398662
    7.500000    3.859153    4.826271    4.561611
    7.600000    4.154625    5.366814    4.580523
    7.700000    4.252884    5.090002    4.687568
    7.800000    4.511291    4.520319    4.306574
    7.900000    4.874942    4.571953    3.811216
    8.000000    5.016288    5.532702    3.958371
    8.100000    4.981492    5.611755    4.344093
    8.200000    4.822847    4.700107    4.171127
    8.300000    4.284984    4.253201    4.092106
    8.400000    3.688276    4.526584    4.322413
    8.500000    3.501912    4.655854    4.295691
    8.600000    3.578615    4.799741    4.338359
    8.700000    3.538750    4.670666    4.704357
    8.800000    3.358722    4.464039    5.167545
    8.900000    3.238134    4.148716    5.428558
    9.000000    3.395840    3.841769    5.818035
    9.100000    3.524185    4.039967    6.412883
    9.200000    3.810555    4.325555    6.462795
    9.300000    3.657272    3.625534    6.531064
    9.400000    3.976776    3.844898    6.278319
    9.500000    3.810979    3.972572    6.342635
    9.600000    2.885427    3.618096    6.677477
    9.700000    2.747118    3.570886    6.997595
    9.800000    3.028966    3.756352    7.182798
    9.900000    3.392123    3.595848    6.583543
   10.000000    3.572493    3.132425    5.965385
   10.100000    3.420524    2.904561    5.189811
   10.200000    3.312707    2.767594    4.722736
   10.300000    3.609189    2.955609    4.750481
   10.400000    3.355695    2.977970    4.906187
   10.500000    3.291114    2.992038    4.716473
   10.600000    3.330772    2.923843    4.716049
   10.700000    3.342241    2.936187    4.698810
   10.800000    3.433111    3.103354    4.336757
   10.900000    3.408555    2.974410    4.060604
   11.000000    3.074044    2.777715    4.013018
   11.100000    2.798516    2.825095    3.982625
   11.200000    2.697137    2.827430    3.812362
   11.300000    2.488024    2.598484    3.440075
   11.400000    2.575418    2.521568    3.282799
   11.500000    2.819433    2.655901    3.216271
   11.600000    2.704407    2.597550    3.158682
   11.700000    2.563822    2.452147    3.091046
   11.800000    2.544328    2.505192    2.948862
   12.000000    2.352318    2.517993    2.604229
   12.500000    2.191033    2.283322    2.139419
   13.000000    2.008089    1.835916    1.863849
   13.500000    1.665592    1.578647    1.656048
   14.000000    1.556618    1.670659    1.566030
   14.500000    1.436215    1.355436    1.398838
   15.000000    1.129735    1.165345    1.266933
   15.500000    1.047340    0.979029    1.099967
   16.000000    0.913965    0.894005    0.821572
   16.500000    0.828927    0.774376    0.688762
   17.000000    0.892790    0.835916    0.624594
   17.500000    0.671891    0.650617    0.601991
   18.000000    0.600936    0.553753    0.525389
   18.500000    0.529661    0.500436    0.467898
   19.000000    0.481996    0.475178    0.428478
   19.500000    0.429993    0.428949    0.373008
   20.000000    0.374851    0.352213    0.353291
   20.500000    0.335659    0.310538    0.311417
   21.000000    0.302251    0.276347    0.289160
   21.500000    0.281860    0.256271    0.259322
   22.000000    0.263771    0.238809    0.249057
   22.500000    0.239557    0.219481    0.209987
   23.000000    0.206700    0.212579    0.202969
   23.500000    0.202277    0.194630    0.202988
```

Every transition under 30 eV was moved up by the 0.520 eV that brings the gap to HSE06's, with its dipole kept, and ε₁ was found again. That takes the mean static permittivity from 8.24 to 7.50, with principal values from 5.75 to 8.79.

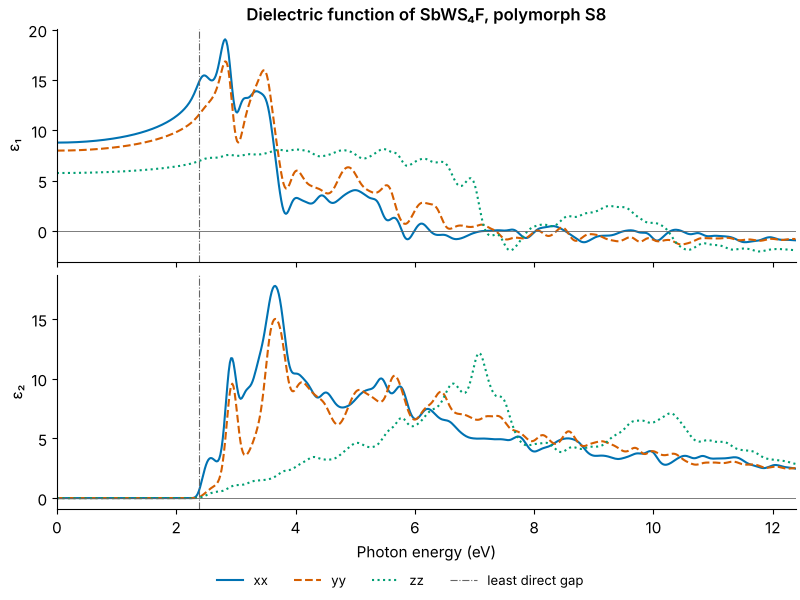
The real (top) and imaginary (bottom) diagonal parts of the dielectric tensor from independent transitions in r²SCAN+rVV10, moved up by 0.52 eV to HSE06's gap, smoothed by 0.05 eV.

The table gives the tensor that results, in the axes above, each value as a mean over 0.02 eV. The complex index is n + ik = √ε, the absorption coefficient is α = 4πk/λ, and the reflectance face on is |(√ε − 1)/(√ε + 1)|². In the table n, k and α are those of the mean of the tensor's diagonal, and R is the mean over its three principal polarisations.

| Energy (eV) | ε₁ xx | ε₁ yy | ε₁ zz | ε₁ xy | ε₁ xz | ε₁ yz | ε₂ xx | ε₂ yy | ε₂ zz | ε₂ xy | ε₂ xz | ε₂ yz | n | k | α (1/µm) | R (%) |
| --- | --- | --- | --- | --- | --- | --- | --- | --- | --- | --- | --- | --- | --- | --- | --- | --- |
| 0.0 | 8.77 | 7.98 | 5.75 | 0.12 | -0.04 | 0.07 | 0.00 | 0.00 | 0.00 | 0.00 | 0.00 | 0.00 | 2.739 | 0.000 | 0.00 | 21.4 |
| 0.5 | 8.88 | 8.06 | 5.78 | 0.12 | -0.04 | 0.07 | 0.00 | 0.00 | 0.00 | 0.00 | 0.00 | 0.00 | 2.752 | 0.000 | 0.00 | 21.6 |
| 1.0 | 9.23 | 8.32 | 5.88 | 0.13 | -0.04 | 0.06 | 0.00 | 0.00 | 0.00 | 0.00 | 0.00 | 0.00 | 2.795 | 0.000 | 0.00 | 22.1 |
| 1.4 | 9.75 | 8.70 | 6.02 | 0.15 | -0.04 | 0.05 | 0.00 | 0.00 | 0.00 | 0.00 | 0.00 | 0.00 | 2.856 | 0.000 | 0.00 | 22.9 |
| 1.5 | 9.93 | 8.83 | 6.07 | 0.15 | -0.04 | 0.05 | 0.00 | 0.00 | 0.00 | 0.00 | 0.00 | 0.00 | 2.877 | 0.000 | 0.00 | 23.1 |
| 1.6 | 10.14 | 8.98 | 6.12 | 0.16 | -0.04 | 0.04 | 0.00 | 0.00 | 0.00 | 0.00 | 0.00 | 0.00 | 2.900 | 0.000 | 0.00 | 23.4 |
| 1.7 | 10.38 | 9.14 | 6.18 | 0.17 | -0.04 | 0.04 | 0.00 | 0.00 | 0.00 | 0.00 | 0.00 | 0.00 | 2.927 | 0.000 | 0.00 | 23.7 |
| 1.8 | 10.66 | 9.33 | 6.24 | 0.18 | -0.05 | 0.03 | 0.00 | 0.00 | 0.00 | 0.00 | 0.00 | 0.00 | 2.957 | 0.000 | 0.00 | 24.1 |
| 1.9 | 10.99 | 9.55 | 6.32 | 0.19 | -0.05 | 0.02 | 0.00 | 0.00 | 0.00 | 0.00 | 0.00 | 0.00 | 2.992 | 0.000 | 0.00 | 24.5 |
| 2.0 | 11.39 | 9.81 | 6.40 | 0.21 | -0.05 | 0.01 | 0.00 | 0.00 | 0.00 | 0.00 | 0.00 | 0.00 | 3.033 | 0.000 | 0.00 | 25.0 |
| 2.1 | 11.88 | 10.12 | 6.50 | 0.23 | -0.06 | -0.01 | 0.00 | 0.00 | 0.00 | 0.00 | 0.00 | 0.00 | 3.082 | 0.000 | 0.00 | 25.5 |
| 2.2 | 12.53 | 10.49 | 6.61 | 0.26 | -0.06 | -0.03 | 0.00 | 0.00 | 0.00 | 0.00 | 0.00 | 0.00 | 3.143 | 0.000 | 0.00 | 26.2 |
| 2.3 | 13.54 | 10.98 | 6.76 | 0.32 | -0.07 | -0.06 | 0.00 | 0.00 | 0.00 | 0.00 | 0.00 | 0.00 | 3.229 | 0.000 | 0.00 | 27.1 |
| 2.4 | 15.19 | 11.68 | 6.98 | 0.43 | -0.10 | -0.12 | 0.83 | 0.09 | 0.03 | 0.06 | -0.02 | -0.03 | 3.359 | 0.047 | 1.15 | 28.4 |
| 2.5 | 15.55 | 12.46 | 7.22 | 0.44 | -0.10 | -0.13 | 3.04 | 0.49 | 0.22 | 0.32 | -0.10 | -0.10 | 3.432 | 0.182 | 4.62 | 29.4 |
| 2.6 | 14.72 | 13.10 | 7.27 | 0.14 | 0.04 | -0.13 | 3.48 | 0.90 | 0.47 | 0.37 | -0.09 | -0.12 | 3.429 | 0.236 | 6.22 | 29.5 |
| 2.7 | 15.80 | 14.33 | 7.27 | 0.13 | 0.05 | -0.18 | 2.74 | 1.20 | 0.55 | 0.12 | 0.01 | -0.13 | 3.537 | 0.211 | 5.78 | 30.4 |
| 2.8 | 19.75 | 17.12 | 7.47 | 0.31 | -0.01 | -0.29 | 5.17 | 3.05 | 0.60 | 0.17 | 0.12 | -0.21 | 3.863 | 0.381 | 10.80 | 33.5 |
| 2.9 | 17.07 | 15.82 | 7.59 | 0.22 | -0.20 | -0.32 | 12.92 | 10.11 | 0.94 | 0.25 | 0.08 | -0.50 | 3.819 | 1.046 | 30.74 | 35.5 |
| 3.0 | 10.47 | 8.02 | 7.45 | 0.39 | -0.20 | -0.02 | 9.66 | 8.35 | 1.10 | 0.20 | -0.11 | -0.66 | 3.113 | 1.023 | 31.11 | 30.8 |
| 3.1 | 13.45 | 9.66 | 7.47 | 0.44 | -0.06 | 0.10 | 8.06 | 3.48 | 1.09 | 0.57 | -0.15 | -0.56 | 3.257 | 0.647 | 20.32 | 29.1 |
| 3.2 | 12.95 | 12.33 | 7.65 | -0.02 | 0.00 | 0.20 | 9.27 | 3.64 | 1.24 | 0.73 | -0.08 | -0.59 | 3.385 | 0.697 | 22.59 | 30.9 |
| 3.3 | 13.99 | 13.89 | 7.59 | -0.22 | -0.05 | 0.30 | 9.87 | 4.83 | 1.46 | 0.39 | -0.03 | -0.48 | 3.523 | 0.765 | 25.57 | 32.3 |
| 3.4 | 13.71 | 15.29 | 7.58 | 0.02 | -0.04 | 0.24 | 11.99 | 6.45 | 1.48 | 0.21 | -0.11 | -0.46 | 3.611 | 0.919 | 31.68 | 33.8 |
| 3.5 | 13.49 | 16.55 | 7.70 | 0.02 | 0.06 | 0.31 | 14.28 | 10.61 | 1.53 | 0.55 | -0.07 | -0.59 | 3.737 | 1.178 | 41.80 | 35.9 |
| 3.6 | 10.39 | 12.53 | 7.88 | -0.36 | 0.03 | 0.48 | 17.75 | 15.06 | 1.64 | 0.32 | 0.10 | -0.56 | 3.582 | 1.602 | 58.47 | 37.9 |
| 3.7 | 5.42 | 8.08 | 8.09 | -0.08 | -0.22 | 0.55 | 17.84 | 15.10 | 1.92 | 0.12 | 0.08 | -0.51 | 3.230 | 1.799 | 67.46 | 38.5 |
| 3.8 | 1.33 | 4.07 | 7.99 | -0.06 | -0.15 | 0.72 | 14.59 | 12.83 | 2.31 | 0.30 | -0.18 | -0.44 | 2.769 | 1.790 | 68.92 | 37.7 |
| 3.9 | 2.24 | 4.48 | 7.95 | -0.19 | -0.01 | 0.72 | 10.50 | 8.90 | 2.31 | 0.28 | -0.11 | -0.22 | 2.610 | 1.387 | 54.82 | 32.6 |
| 4.0 | 3.49 | 6.27 | 8.12 | -0.22 | -0.08 | 0.61 | 10.51 | 9.05 | 2.61 | 0.15 | -0.02 | -0.20 | 2.780 | 1.329 | 53.88 | 32.4 |
| 4.1 | 3.01 | 5.56 | 8.03 | -0.06 | -0.19 | 0.65 | 10.19 | 9.89 | 2.93 | 0.12 | -0.16 | -0.23 | 2.738 | 1.401 | 58.21 | 32.9 |
| 4.2 | 2.81 | 4.63 | 7.99 | -0.17 | 0.03 | 0.69 | 9.68 | 9.34 | 3.20 | 0.22 | -0.31 | -0.21 | 2.661 | 1.392 | 59.25 | 32.5 |
| 4.3 | 2.64 | 4.38 | 7.62 | -0.17 | 0.17 | 0.77 | 8.70 | 8.73 | 3.52 | 0.05 | -0.11 | -0.17 | 2.588 | 1.349 | 58.81 | 31.3 |
| 4.4 | 3.58 | 4.19 | 7.37 | -0.02 | 0.10 | 0.91 | 8.30 | 8.36 | 3.30 | 0.11 | 0.02 | -0.06 | 2.589 | 1.285 | 57.32 | 30.2 |
| 4.5 | 3.38 | 3.72 | 7.47 | -0.13 | -0.03 | 0.83 | 9.04 | 7.91 | 3.22 | 0.17 | 0.05 | 0.22 | 2.565 | 1.311 | 59.80 | 30.5 |
| 4.6 | 2.66 | 3.74 | 7.63 | -0.08 | -0.08 | 0.61 | 8.44 | 6.73 | 3.22 | 0.06 | -0.05 | 0.21 | 2.489 | 1.232 | 57.43 | 29.3 |
| 4.7 | 2.94 | 4.86 | 7.92 | 0.01 | -0.02 | 0.58 | 7.69 | 5.99 | 3.41 | 0.19 | -0.07 | 0.11 | 2.548 | 1.118 | 53.25 | 28.1 |
| 4.8 | 3.49 | 6.10 | 8.04 | -0.16 | -0.04 | 0.64 | 7.56 | 6.58 | 3.85 | 0.23 | -0.07 | 0.05 | 2.672 | 1.122 | 54.58 | 28.8 |
| 4.9 | 3.86 | 6.44 | 7.95 | -0.18 | -0.03 | 0.71 | 7.75 | 7.82 | 4.27 | 0.09 | -0.10 | 0.09 | 2.745 | 1.205 | 59.82 | 30.0 |
| 5.0 | 4.12 | 5.74 | 7.62 | -0.08 | -0.01 | 0.77 | 8.23 | 8.98 | 4.66 | 0.11 | -0.14 | 0.12 | 2.753 | 1.323 | 67.07 | 31.2 |
| 5.1 | 3.85 | 4.56 | 7.17 | -0.16 | 0.08 | 0.85 | 8.80 | 9.09 | 4.57 | 0.11 | -0.14 | 0.24 | 2.674 | 1.400 | 72.36 | 31.6 |
| 5.2 | 3.42 | 4.07 | 7.23 | -0.06 | 0.11 | 0.84 | 9.11 | 8.71 | 4.27 | 0.06 | -0.04 | 0.37 | 2.623 | 1.404 | 73.99 | 31.5 |
| 5.3 | 3.16 | 3.76 | 7.56 | -0.10 | 0.01 | 0.81 | 9.08 | 8.44 | 4.26 | 0.16 | -0.02 | 0.55 | 2.603 | 1.395 | 74.91 | 31.5 |
| 5.4 | 2.86 | 3.82 | 8.01 | -0.09 | 0.09 | 0.59 | 10.13 | 7.99 | 4.53 | 0.12 | -0.11 | 0.71 | 2.636 | 1.432 | 78.38 | 32.3 |
| 5.5 | 0.94 | 4.61 | 8.21 | -0.10 | 0.20 | 0.31 | 9.73 | 8.25 | 5.34 | 0.18 | 0.08 | 0.58 | 2.609 | 1.490 | 83.03 | 33.6 |
| 5.6 | 1.18 | 4.29 | 7.78 | -0.21 | -0.03 | 0.36 | 8.54 | 10.09 | 5.82 | 0.21 | 0.21 | 0.33 | 2.616 | 1.558 | 88.40 | 34.2 |
| 5.7 | 1.39 | 1.86 | 7.82 | -0.21 | -0.16 | 0.49 | 9.25 | 10.30 | 6.33 | 0.07 | 0.08 | 0.34 | 2.557 | 1.687 | 97.48 | 35.8 |
| 5.8 | -0.43 | 0.63 | 6.70 | -0.17 | -0.16 | 0.54 | 9.39 | 8.79 | 6.91 | 0.18 | -0.03 | 0.34 | 2.342 | 1.785 | 104.95 | 36.9 |
| 5.9 | -1.01 | 0.81 | 6.41 | -0.36 | -0.13 | 0.61 | 7.34 | 7.03 | 6.01 | 0.14 | -0.07 | 0.41 | 2.141 | 1.586 | 94.85 | 34.1 |
| 6.0 | 0.10 | 2.05 | 6.88 | -0.39 | -0.13 | 0.64 | 6.47 | 6.43 | 6.04 | -0.06 | -0.10 | 0.49 | 2.236 | 1.411 | 85.80 | 31.0 |
| 6.1 | 0.88 | 2.89 | 7.15 | -0.26 | -0.14 | 0.65 | 6.96 | 7.04 | 6.39 | -0.18 | -0.13 | 0.59 | 2.382 | 1.426 | 88.19 | 31.1 |
| 6.2 | 0.38 | 2.69 | 7.18 | -0.12 | -0.11 | 0.60 | 7.60 | 7.69 | 7.06 | -0.17 | -0.25 | 0.71 | 2.410 | 1.546 | 97.14 | 33.2 |
| 6.3 | -0.31 | 2.68 | 6.79 | -0.08 | 0.02 | 0.49 | 7.26 | 8.00 | 7.45 | -0.10 | -0.26 | 0.70 | 2.368 | 1.598 | 102.03 | 34.0 |
| 6.4 | -0.45 | 2.08 | 6.83 | -0.07 | 0.07 | 0.62 | 6.71 | 8.99 | 7.66 | -0.06 | -0.24 | 0.73 | 2.356 | 1.653 | 107.21 | 35.0 |
| 6.5 | -0.34 | 0.45 | 6.91 | -0.12 | 0.14 | 0.56 | 6.52 | 8.74 | 8.54 | -0.03 | -0.20 | 0.98 | 2.304 | 1.723 | 113.48 | 36.1 |
| 6.6 | -0.70 | 0.12 | 5.96 | -0.14 | 0.15 | 0.37 | 6.42 | 7.44 | 9.65 | -0.11 | -0.14 | 1.08 | 2.218 | 1.767 | 118.19 | 36.5 |
| 6.7 | -0.87 | 0.50 | 4.57 | -0.05 | 0.16 | 0.22 | 5.83 | 7.06 | 9.51 | -0.18 | -0.10 | 1.11 | 2.121 | 1.760 | 119.51 | 35.7 |
| 6.8 | -0.71 | 0.55 | 4.38 | 0.07 | 0.13 | 0.04 | 5.37 | 7.04 | 8.69 | -0.10 | -0.04 | 1.13 | 2.071 | 1.698 | 117.04 | 34.4 |
| 6.9 | -0.43 | 0.36 | 5.26 | 0.03 | 0.09 | -0.07 | 5.06 | 6.85 | 9.01 | -0.04 | -0.09 | 1.04 | 2.111 | 1.651 | 115.49 | 33.9 |
| 7.0 | -0.19 | 0.40 | 5.11 | 0.08 | 0.21 | -0.20 | 4.99 | 6.58 | 11.36 | -0.01 | -0.09 | 1.08 | 2.194 | 1.743 | 123.66 | 34.7 |
| 7.1 | -0.03 | 0.66 | 1.67 | 0.05 | 0.18 | -0.43 | 4.98 | 6.55 | 12.54 | 0.10 | 0.07 | 0.97 | 2.101 | 1.910 | 137.42 | 35.8 |
| 7.2 | -0.01 | 0.47 | -0.38 | -0.08 | 0.03 | -0.54 | 4.99 | 6.94 | 10.36 | 0.14 | 0.06 | 0.69 | 1.930 | 1.924 | 140.41 | 36.3 |
| 7.3 | 0.02 | 0.16 | -0.55 | -0.15 | 0.04 | -0.37 | 4.94 | 6.80 | 8.86 | 0.03 | -0.07 | 0.50 | 1.836 | 1.869 | 138.29 | 35.8 |
| 7.4 | 0.08 | -0.21 | -0.18 | -0.09 | 0.13 | -0.31 | 4.93 | 6.98 | 8.44 | -0.04 | -0.03 | 0.52 | 1.828 | 1.855 | 139.15 | 35.6 |
| 7.5 | -0.01 | -0.90 | -1.39 | -0.05 | 0.09 | -0.31 | 4.92 | 6.47 | 8.44 | 0.00 | 0.03 | 0.47 | 1.715 | 1.926 | 146.41 | 37.4 |
| 7.6 | 0.13 | -0.79 | -2.11 | -0.09 | 0.05 | -0.24 | 4.81 | 5.75 | 6.63 | 0.01 | 0.02 | 0.45 | 1.562 | 1.834 | 141.27 | 36.6 |
| 7.7 | 0.06 | -0.64 | -1.55 | -0.08 | 0.03 | -0.25 | 5.19 | 5.65 | 5.24 | -0.03 | 0.00 | 0.47 | 1.533 | 1.749 | 136.48 | 35.3 |
| 7.8 | -0.62 | -0.78 | -0.70 | -0.08 | 0.04 | -0.26 | 5.08 | 5.37 | 4.53 | -0.01 | -0.03 | 0.46 | 1.473 | 1.694 | 133.96 | 34.3 |
| 7.9 | -0.77 | -0.67 | 0.07 | -0.10 | 0.04 | -0.30 | 4.23 | 4.85 | 4.38 | -0.04 | -0.05 | 0.43 | 1.424 | 1.575 | 126.11 | 31.8 |
| 8.0 | -0.11 | -0.02 | 0.45 | -0.07 | 0.11 | -0.32 | 3.82 | 4.73 | 4.54 | -0.08 | -0.09 | 0.33 | 1.495 | 1.459 | 118.31 | 28.5 |
| 8.1 | 0.31 | 0.05 | 0.60 | -0.04 | 0.16 | -0.19 | 4.09 | 5.30 | 4.57 | -0.08 | -0.01 | 0.24 | 1.578 | 1.473 | 120.97 | 28.3 |
| 8.2 | 0.34 | -0.55 | 0.64 | -0.02 | 0.13 | -0.09 | 4.26 | 5.22 | 4.68 | -0.06 | 0.02 | 0.33 | 1.559 | 1.513 | 125.71 | 29.4 |
| 8.3 | 0.51 | -0.45 | 0.40 | -0.02 | 0.14 | -0.11 | 4.44 | 4.60 | 4.44 | -0.08 | 0.05 | 0.39 | 1.524 | 1.474 | 124.03 | 28.7 |
| 8.4 | 0.38 | 0.14 | 0.67 | 0.03 | 0.10 | -0.11 | 4.82 | 4.49 | 3.87 | -0.05 | 0.08 | 0.39 | 1.551 | 1.417 | 120.67 | 27.0 |
| 8.5 | 0.06 | 0.46 | 1.35 | -0.01 | 0.08 | -0.09 | 4.98 | 5.30 | 3.86 | -0.04 | 0.09 | 0.43 | 1.640 | 1.437 | 123.84 | 27.3 |
| 8.6 | -0.35 | -0.57 | 1.49 | 0.07 | 0.05 | -0.12 | 5.02 | 5.73 | 4.30 | -0.10 | 0.09 | 0.51 | 1.614 | 1.554 | 135.47 | 30.3 |
| 8.7 | -0.73 | -1.11 | 1.32 | 0.09 | 0.01 | -0.22 | 4.87 | 4.88 | 4.24 | 0.03 | 0.08 | 0.51 | 1.499 | 1.556 | 137.19 | 31.2 |
| 8.8 | -1.18 | -0.70 | 1.61 | 0.08 | 0.02 | -0.21 | 4.43 | 4.28 | 4.07 | 0.01 | 0.06 | 0.40 | 1.444 | 1.475 | 131.59 | 30.2 |
| 8.9 | -1.06 | -0.30 | 1.80 | 0.10 | -0.01 | -0.12 | 3.76 | 4.46 | 4.29 | 0.13 | 0.09 | 0.47 | 1.470 | 1.419 | 128.03 | 29.1 |
| 9.0 | -0.70 | -0.35 | 1.83 | -0.02 | -0.04 | -0.14 | 3.51 | 4.63 | 4.31 | 0.20 | 0.02 | 0.55 | 1.487 | 1.396 | 127.36 | 28.2 |
| 9.1 | -0.48 | -0.47 | 2.09 | -0.13 | 0.00 | -0.21 | 3.57 | 4.78 | 4.32 | 0.16 | 0.00 | 0.65 | 1.519 | 1.390 | 128.16 | 27.8 |
| 9.2 | -0.49 | -0.82 | 2.45 | -0.20 | 0.00 | -0.35 | 3.54 | 4.72 | 4.59 | 0.05 | 0.01 | 0.67 | 1.530 | 1.400 | 130.51 | 28.7 |
| 9.3 | -0.46 | -0.93 | 2.47 | -0.13 | 0.01 | -0.47 | 3.40 | 4.49 | 5.11 | -0.05 | 0.01 | 0.62 | 1.534 | 1.413 | 133.15 | 29.3 |
| 9.4 | -0.25 | -1.08 | 2.35 | -0.11 | 0.01 | -0.53 | 3.24 | 4.25 | 5.38 | -0.04 | 0.02 | 0.54 | 1.523 | 1.408 | 134.11 | 29.1 |
| 9.5 | -0.02 | -0.91 | 2.39 | -0.04 | -0.02 | -0.58 | 3.36 | 3.87 | 5.69 | -0.08 | 0.02 | 0.46 | 1.553 | 1.387 | 133.54 | 28.5 |
| 9.6 | 0.07 | -0.56 | 2.13 | 0.02 | -0.01 | -0.54 | 3.50 | 3.97 | 6.32 | 0.03 | -0.01 | 0.38 | 1.609 | 1.429 | 139.05 | 28.6 |
| 9.7 | -0.01 | -0.87 | 1.51 | -0.15 | 0.00 | -0.55 | 3.78 | 4.36 | 6.49 | 0.07 | -0.01 | 0.41 | 1.595 | 1.528 | 150.20 | 30.5 |
| 9.8 | -0.24 | -1.18 | 1.16 | -0.09 | 0.02 | -0.60 | 3.69 | 3.72 | 6.53 | -0.07 | -0.03 | 0.35 | 1.510 | 1.538 | 152.79 | 31.7 |
| 9.9 | -0.14 | -0.61 | 0.75 | -0.06 | 0.00 | -0.62 | 3.87 | 3.73 | 6.35 | 0.02 | 0.01 | 0.34 | 1.524 | 1.525 | 153.06 | 30.3 |
| 10.0 | -0.89 | -0.94 | 0.84 | -0.14 | -0.02 | -0.70 | 3.95 | 4.02 | 6.29 | -0.07 | -0.07 | 0.25 | 1.489 | 1.596 | 161.80 | 33.1 |
| 10.1 | -0.99 | -1.08 | 0.66 | -0.02 | 0.08 | -0.64 | 3.01 | 3.66 | 6.61 | -0.10 | -0.09 | 0.13 | 1.412 | 1.568 | 160.54 | 33.7 |
| 10.2 | -0.36 | -0.91 | 0.33 | -0.04 | 0.10 | -0.57 | 2.73 | 3.57 | 6.91 | 0.01 | -0.02 | 0.10 | 1.432 | 1.538 | 158.97 | 31.5 |
| 10.3 | 0.06 | -0.91 | -0.49 | -0.14 | 0.11 | -0.54 | 2.95 | 3.73 | 7.22 | -0.04 | 0.00 | 0.16 | 1.451 | 1.597 | 166.72 | 31.6 |
| 10.4 | 0.13 | -1.31 | -1.38 | -0.07 | 0.08 | -0.64 | 3.33 | 3.68 | 6.71 | -0.14 | 0.08 | 0.15 | 1.378 | 1.659 | 174.83 | 33.8 |
| 10.5 | -0.08 | -1.36 | -1.78 | 0.01 | 0.03 | -0.66 | 3.57 | 3.20 | 6.11 | -0.10 | 0.03 | 0.05 | 1.294 | 1.657 | 176.38 | 35.0 |
| 10.6 | -0.39 | -1.21 | -1.95 | 0.02 | 0.07 | -0.64 | 3.48 | 2.96 | 5.35 | -0.06 | 0.02 | -0.03 | 1.209 | 1.626 | 174.66 | 35.3 |
| 10.7 | -0.23 | -0.95 | -1.63 | 0.00 | 0.07 | -0.59 | 3.26 | 2.76 | 4.78 | -0.02 | 0.07 | -0.10 | 1.179 | 1.526 | 165.46 | 33.0 |
| 10.8 | -0.27 | -0.69 | -1.23 | -0.05 | 0.00 | -0.50 | 3.60 | 2.91 | 4.72 | -0.04 | 0.09 | -0.11 | 1.241 | 1.507 | 164.96 | 31.8 |
| 10.9 | -0.59 | -0.75 | -1.26 | -0.01 | -0.02 | -0.50 | 3.41 | 2.99 | 4.90 | -0.09 | 0.02 | -0.08 | 1.224 | 1.539 | 170.00 | 32.8 |
| 11.0 | -0.48 | -0.74 | -1.44 | 0.01 | 0.03 | -0.51 | 3.28 | 2.99 | 4.75 | -0.06 | 0.02 | -0.13 | 1.203 | 1.527 | 170.25 | 32.7 |
| 11.1 | -0.51 | -0.78 | -1.40 | 0.03 | 0.02 | -0.47 | 3.33 | 2.95 | 4.70 | -0.06 | 0.04 | -0.19 | 1.198 | 1.527 | 171.84 | 32.9 |
| 11.2 | -0.55 | -0.69 | -1.64 | 0.03 | 0.02 | -0.37 | 3.32 | 2.92 | 4.73 | -0.01 | 0.02 | -0.21 | 1.188 | 1.540 | 174.82 | 33.2 |
| 11.3 | -0.61 | -0.71 | -1.90 | 0.01 | 0.04 | -0.31 | 3.40 | 3.07 | 4.42 | -0.03 | 0.01 | -0.13 | 1.164 | 1.558 | 178.47 | 34.1 |
| 11.4 | -0.88 | -0.95 | -1.83 | 0.03 | 0.06 | -0.35 | 3.45 | 3.02 | 4.09 | -0.01 | 0.06 | -0.09 | 1.120 | 1.572 | 181.68 | 35.5 |
| 11.5 | -1.16 | -0.92 | -1.75 | 0.00 | 0.02 | -0.38 | 3.16 | 2.79 | 4.02 | 0.01 | 0.08 | -0.10 | 1.068 | 1.555 | 181.30 | 35.9 |
| 11.6 | -1.10 | -0.83 | -1.79 | -0.02 | 0.00 | -0.38 | 2.84 | 2.82 | 3.98 | -0.01 | 0.08 | -0.13 | 1.049 | 1.530 | 179.86 | 35.5 |
| 11.7 | -1.01 | -0.94 | -2.00 | 0.00 | -0.02 | -0.38 | 2.72 | 2.84 | 3.89 | -0.01 | 0.06 | -0.14 | 1.024 | 1.537 | 182.32 | 36.2 |
| 11.8 | -0.93 | -1.02 | -2.08 | 0.00 | -0.01 | -0.38 | 2.52 | 2.65 | 3.50 | -0.01 | 0.04 | -0.18 | 0.960 | 1.506 | 180.09 | 36.7 |
| 11.9 | -0.64 | -0.84 | -1.91 | 0.00 | -0.01 | -0.36 | 2.52 | 2.51 | 3.29 | -0.01 | 0.07 | -0.20 | 0.965 | 1.437 | 173.34 | 34.4 |
| 12.0 | -0.65 | -0.77 | -1.82 | 0.01 | -0.04 | -0.36 | 2.78 | 2.63 | 3.22 | 0.00 | 0.04 | -0.23 | 0.999 | 1.442 | 175.36 | 34.1 |
| 12.1 | -0.89 | -0.91 | -1.80 | -0.02 | -0.03 | -0.30 | 2.75 | 2.64 | 3.17 | 0.01 | 0.03 | -0.27 | 0.974 | 1.466 | 179.73 | 35.4 |
| 12.2 | -0.90 | -0.91 | -1.84 | -0.02 | -0.03 | -0.24 | 2.58 | 2.47 | 3.11 | 0.01 | 0.02 | -0.27 | 0.939 | 1.449 | 179.12 | 35.6 |
| 12.3 | -0.91 | -0.79 | -1.90 | -0.06 | -0.03 | -0.21 | 2.56 | 2.48 | 2.98 | 0.00 | 0.02 | -0.25 | 0.931 | 1.438 | 179.24 | 35.5 |
| 12.5 | -0.80 | -0.86 | -1.83 | -0.03 | -0.03 | -0.15 | 2.34 | 2.52 | 2.62 | -0.05 | -0.01 | -0.20 | 0.891 | 1.400 | 177.32 | 35.5 |
| 13.0 | -0.98 | -0.94 | -1.51 | -0.02 | 0.00 | -0.20 | 2.22 | 2.27 | 2.14 | 0.02 | -0.01 | -0.18 | 0.821 | 1.347 | 177.50 | 36.2 |
| 13.5 | -1.07 | -1.18 | -1.45 | -0.03 | 0.02 | -0.16 | 2.05 | 1.87 | 1.90 | -0.04 | 0.00 | -0.21 | 0.730 | 1.329 | 181.85 | 39.0 |
| 14.0 | -0.85 | -0.84 | -1.14 | 0.00 | -0.02 | -0.11 | 1.67 | 1.58 | 1.65 | -0.03 | 0.01 | -0.21 | 0.687 | 1.189 | 168.78 | 35.7 |
| 14.5 | -0.80 | -0.75 | -1.13 | 0.00 | 0.00 | -0.08 | 1.56 | 1.68 | 1.59 | -0.01 | 0.01 | -0.19 | 0.688 | 1.170 | 171.93 | 35.0 |
| 15.0 | -0.71 | -0.93 | -0.93 | 0.01 | 0.01 | 0.00 | 1.43 | 1.37 | 1.40 | -0.01 | 0.01 | -0.18 | 0.625 | 1.118 | 169.97 | 36.0 |
| 15.5 | -0.91 | -0.79 | -1.05 | 0.01 | -0.01 | 0.01 | 1.15 | 1.17 | 1.28 | -0.01 | 0.00 | -0.16 | 0.545 | 1.103 | 173.24 | 39.6 |
| 16.0 | -0.61 | -0.76 | -0.93 | 0.01 | -0.01 | 0.04 | 1.04 | 0.98 | 1.10 | -0.01 | 0.02 | -0.15 | 0.514 | 1.015 | 164.67 | 38.2 |
| 16.5 | -0.63 | -0.70 | -0.84 | 0.00 | -0.01 | 0.05 | 0.93 | 0.91 | 0.83 | 0.01 | 0.01 | -0.10 | 0.460 | 0.968 | 161.86 | 40.1 |
| 17.0 | -0.47 | -0.53 | -0.66 | 0.01 | -0.01 | 0.04 | 0.84 | 0.78 | 0.69 | -0.01 | 0.00 | -0.07 | 0.445 | 0.867 | 149.40 | 37.4 |
| 17.5 | -0.49 | -0.46 | -0.51 | 0.01 | 0.00 | 0.03 | 0.91 | 0.84 | 0.63 | 0.01 | 0.00 | -0.06 | 0.471 | 0.842 | 149.41 | 35.0 |
| 18.0 | -0.44 | -0.45 | -0.41 | 0.00 | -0.01 | 0.05 | 0.68 | 0.66 | 0.60 | 0.00 | 0.00 | -0.05 | 0.415 | 0.778 | 141.90 | 36.3 |
| 18.5 | -0.33 | -0.35 | -0.35 | 0.01 | 0.00 | 0.04 | 0.60 | 0.56 | 0.53 | 0.00 | 0.00 | -0.04 | 0.397 | 0.708 | 132.73 | 35.3 |
| 19.0 | -0.27 | -0.25 | -0.29 | 0.00 | 0.00 | 0.04 | 0.53 | 0.50 | 0.47 | 0.00 | 0.00 | -0.04 | 0.387 | 0.648 | 124.82 | 34.0 |
| 19.5 | -0.23 | -0.20 | -0.23 | 0.00 | -0.01 | 0.04 | 0.48 | 0.48 | 0.43 | 0.00 | 0.00 | -0.02 | 0.384 | 0.606 | 119.68 | 32.7 |
| 20.0 | -0.14 | -0.15 | -0.16 | 0.00 | 0.00 | 0.04 | 0.43 | 0.43 | 0.38 | 0.00 | -0.01 | -0.01 | 0.380 | 0.542 | 109.79 | 30.9 |
| 20.5 | -0.09 | -0.11 | -0.07 | 0.01 | 0.00 | 0.02 | 0.38 | 0.35 | 0.35 | 0.00 | 0.00 | 0.00 | 0.374 | 0.482 | 100.05 | 29.4 |
| 21.0 | -0.03 | -0.02 | -0.01 | -0.01 | 0.00 | 0.02 | 0.34 | 0.31 | 0.31 | 0.00 | -0.01 | -0.01 | 0.385 | 0.414 | 88.12 | 26.3 |
| 21.5 | 0.01 | 0.03 | 0.02 | 0.00 | 0.00 | 0.01 | 0.31 | 0.28 | 0.29 | 0.00 | 0.00 | -0.01 | 0.395 | 0.369 | 80.31 | 24.1 |
| 22.0 | 0.09 | 0.09 | 0.07 | -0.01 | 0.00 | 0.01 | 0.28 | 0.26 | 0.26 | 0.00 | 0.00 | -0.01 | 0.424 | 0.314 | 69.92 | 20.3 |
| 22.5 | 0.11 | 0.12 | 0.11 | 0.00 | 0.00 | 0.01 | 0.26 | 0.24 | 0.25 | 0.00 | 0.00 | -0.02 | 0.442 | 0.285 | 64.97 | 18.2 |
| 23.0 | 0.15 | 0.17 | 0.16 | 0.00 | 0.00 | 0.01 | 0.24 | 0.22 | 0.21 | 0.00 | 0.00 | -0.01 | 0.466 | 0.239 | 55.81 | 15.5 |
| 23.5 | 0.18 | 0.20 | 0.20 | 0.00 | 0.00 | 0.01 | 0.21 | 0.21 | 0.20 | 0.00 | 0.00 | 0.00 | 0.491 | 0.212 | 50.40 | 13.4 |
| 24.0 | 0.23 | 0.23 | 0.23 | 0.00 | 0.00 | 0.01 | 0.20 | 0.19 | 0.20 | 0.00 | 0.00 | -0.01 | 0.517 | 0.194 | 47.14 | 11.6 |

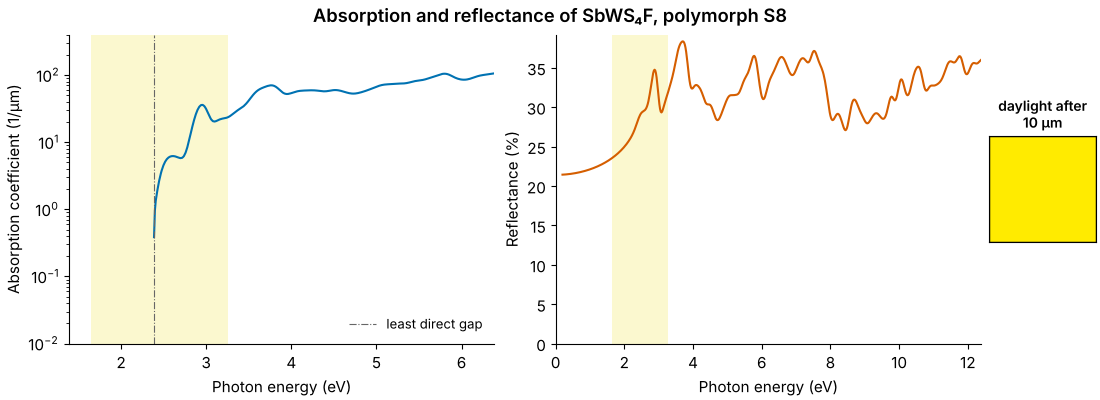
The absorption coefficient of the mean permittivity (left), and the reflectance face on as a mean over polarisations, smoothed by 0.05 eV (middle), moved up by 0.52 eV to HSE06's gap. Yellow marks the visible range. The square is the colour of daylight after 10 µm of the crystal, with no loss to reflection.

Daylight that has passed 10 µm of the crystal has the CIELAB coordinates L* 93, a* -6, b* 142, which is yellow. With no shift it has L* 5, a* 36, b* 9, which is dark purple-red. Daylight and the eye are the CIE's standards, D65 and the observer of 1931.

These are the most prominent peaks of the mean ε₂ between bands below 12 eV, after smoothing by 0.1 eV. The shares are those of the transitions within 0.25 eV of each, by the shells on which they start and end.

| Energy (eV) | ε₂ | Largest shares |
| --- | --- | --- |
| 2.96 | 6.11 | S p → Sb p 22%, S p → W d 16% and W d → Sb p 9% |
| 3.66 | 10.83 | S p → W d 20%, W d → W d 19% and W d → S p 9% |
| 5.68 | 8.29 | S p → W d 25%, W d → W d 13% and S p → S p 11% |
| 6.50 | 7.82 | S p → W d 22%, W d → W d 11% and S p → S p 10% |

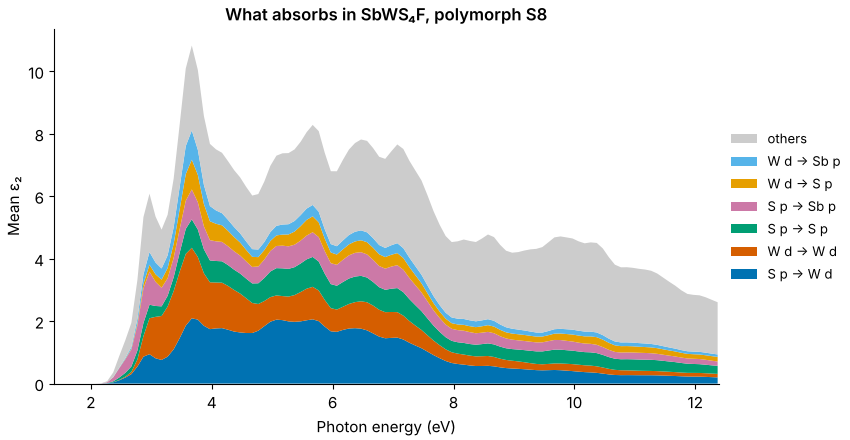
The mean ε₂, moved up by 0.52 eV to HSE06's gap, smoothed by 0.1 eV and split by the shells on which its transitions start and end. The shares are those at the coarser mesh's points, by the states' weights in the atoms' spheres.

#### Energy loss and films

A fast electron loses energy in proportion to −Im(1/ε), which peaks at a plasmon, where ε₁ passes through zero. A peak at which ε₁ stays far from zero comes from transitions between bands, and the main plasmon can lie above the range shown. Local fields, which are left out, move such peaks, and transitions above 30 eV count here only by their static part.

A free-standing film of thickness d passes the share |(1 − r²) e^(iδ) / (1 − r² e^(2iδ))|² of the light, with r = (√ε − 1)/(√ε + 1) and δ = 2π √ε d/λ. The table gives it in %, for the mean permittivity.

| Wavelength (nm) | 50 nm | 200 nm | 1000 nm |
| --- | --- | --- | --- |
| 193 | 0.3 | 0.0 | 0.0 |
| 248 | 2.1 | 0.0 | 0.0 |
| 355 | 6.1 | 0.0 | 0.0 |
| 405 | 19.6 | 0.7 | 0.0 |
| 486 | 32.0 | 16.7 | 0.1 |
| 589 | 34.5 | 85.9 | 34.6 |
| 656 | 36.7 | 66.9 | 82.9 |
| 1064 | 54.7 | 95.1 | 50.9 |
| 1550 | 70.7 | 53.1 | 42.2 |
| 2500 | 85.9 | 42.1 | 66.7 |

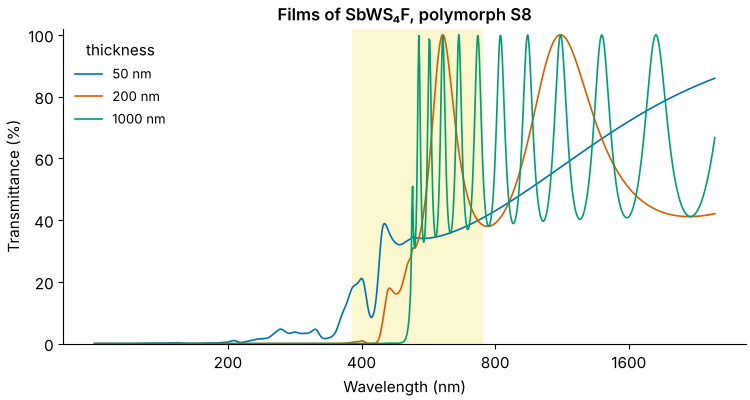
The transmittance of free-standing films of fine grains, with their interference fringes, moved up by 0.52 eV to HSE06's gap. Yellow marks the visible range.

#### Refractive index

Under the gap the principal indices are the roots of the tensor's eigenvalues, and the birefringence is the greatest less the least. The lattice's part, which lowers the index in the infrared, is left out.

| Wavelength (nm) | Least | Middle | Greatest | Mean | Birefringence |
| --- | --- | --- | --- | --- | --- |
| 589 | 2.550 | 3.179 | 3.455 | 3.061 | 0.905 |
| 656 | 2.512 | 3.083 | 3.313 | 2.969 | 0.801 |
| 1064 | 2.435 | 2.905 | 3.071 | 2.804 | 0.636 |
| 1550 | 2.414 | 2.859 | 3.012 | 2.762 | 0.598 |
| 2500 | 2.404 | 2.836 | 2.983 | 2.741 | 0.579 |
| 5000 | 2.399 | 2.826 | 2.969 | 2.731 | 0.571 |

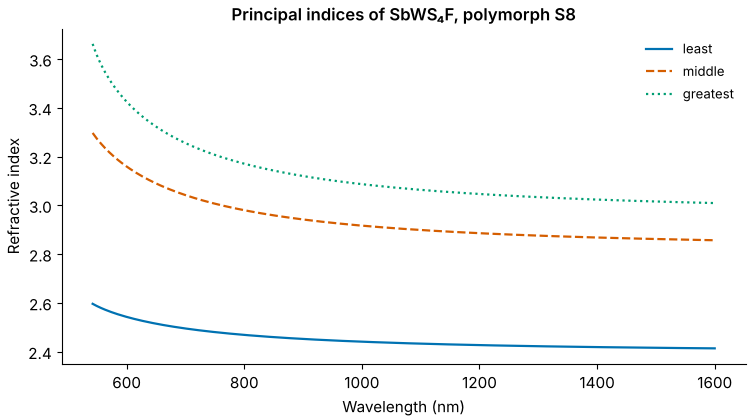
The three principal refractive indices where the crystal doesn't absorb by direct transitions, moved up by 0.52 eV to HSE06's gap. The lattice's part is left out.

Up to 1.79 eV the mean permittivity fits Sellmeier's form n² = 4.0361 + 3.4655 λ²/(λ² − 0.12510), with λ in µm, and misses by 7.3e-04 as a root mean square. From it come the group index, n − λ dn/dλ, and the dispersion of the group velocity, λ³/(2πc²) d²n/dλ². The lattice's part, which turns the dispersion negative in the infrared, is left out.

| Wavelength (nm) | Index | Group index | Dispersion (fs²/mm) |
| --- | --- | --- | --- |
| 1064 | 2.816 | 2.988 | 1113 |
| 1550 | 2.773 | 2.846 | 635 |
| 2500 | 2.752 | 2.778 | 357 |

#### Excitons

The gap is indirect, so this is the exciton between the two band edges, and not the one that light makes directly. The band structure's run gave the edges' curvatures along x, y and z, as inverse masses in units of the free electron's: 0.556, 0.436, 0.283 for holes and 3.192, 3.260, 0.000 for electrons. Their means are 0.425 and 2.151, so the reduced mass is μ = 1/(0.425 + 2.151) = 0.388. With the electronic permittivity ε = 7.50, the hydrogen model binds an exciton by 13.606 eV × μ/ε² = 94 meV, at a radius of 0.529 Å × ε/μ = 10.2 Å. The model leaves out the masses' anisotropy, and the lattice's own screening, which would lower the binding. kT at 300 K is 25.9 meV.

#### As a solar absorber

A film of thickness d with a mirror behind it absorbs the share 1 − exp(−2αd) of each energy in the standard spectrum AM1.5G (ASTM G173, 1000 W/m²), which gives its short-circuit current J. Its dark current is taken as the emission of a perfect absorber with its gap of 2.2557 eV, without spin–orbit coupling, at 300 K: J₀ = 2πq (kT)³ (x² + 2x + 2) exp(−x)/(h³c²) = 2.72e-32 mA/cm², with q the electron's charge and x the gap over kT. So a weak edge lowers the current, and isn't allowed to raise the open-circuit voltage, V = kT ln(J/J₀ + 1)/q. The efficiency is the greatest power on the diode's curve, J × V × the fill factor, over the sunlight's. All the sunlight above the gap would give 9.7 mA/cm² and 17.4%, which is Shockley and Queisser's limit. Defects, reflection and transport are left out.

| Thickness (nm) | J (mA/cm²) | Share of the light above the gap (%) | V (V) | Fill factor | Efficiency (%) |
| --- | --- | --- | --- | --- | --- |
| 50 | 4.60 | 48 | 1.918 | 0.929 | 8.2 |
| 100 | 5.82 | 60 | 1.925 | 0.929 | 10.4 |
| 200 | 6.81 | 70 | 1.929 | 0.930 | 12.2 |
| 500 | 7.46 | 77 | 1.931 | 0.930 | 13.4 |
| 1000 | 7.62 | 79 | 1.931 | 0.930 | 13.7 |
| 2000 | 7.67 | 79 | 1.932 | 0.930 | 13.8 |
| 5000 | 7.68 | 79 | 1.932 | 0.930 | 13.8 |

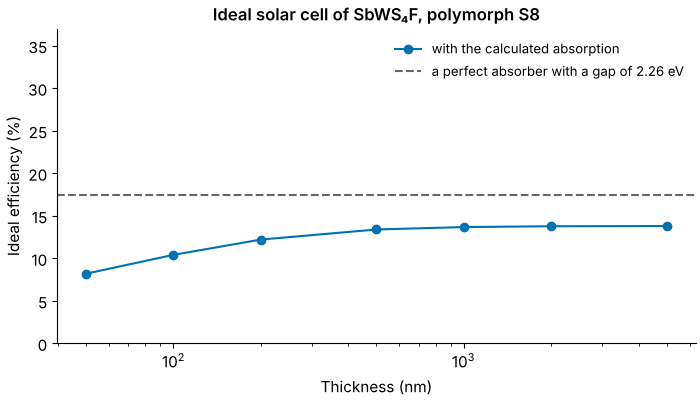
An ideal solar cell's efficiency against the film's thickness, with two passes of the light and a perfect absorber's dark current.

#### Error bars

Each value was found again from the coarser mesh's spectrum, and with the gap raised by its own error bar. Its error bar is the root of the sum of the two changes' squares. That covers the sampling of the Brillouin zone alone. The last column has each value with r²SCAN+rVV10's own gap, and so shows how much it hangs on the functional. Neither covers excitons, local fields or the lattice's motion.

|  | Finer mesh | Coarser mesh | Gap raised by its error bar | ± | With no shift |
| --- | --- | --- | --- | --- | --- |
| Mean electronic permittivity after the shift | 7.501 | 7.618 | 7.476 | 0.120 | 8.238 |
| Least principal permittivity | 5.746 | 5.734 | 5.731 | 0.018 | 6.153 |
| Greatest principal permittivity | 8.792 | 9.272 | 8.758 | 0.482 | 9.790 |
| Mean index at 589 nm | 3.0615 | 3.0885 | 3.0493 | 0.0297 | – |
| Birefringence at 589 nm without local fields | 0.9052 | 1.0513 | 0.8925 | 0.1467 | – |
| Energy at which absorption first reaches 1 per µm (eV) | 2.397 | 2.398 | 2.417 | 0.020 | 1.885 |
| Absorption 0.5 eV above the least direct gap (1/µm) | 27.94 | 10.46 | 28.14 | 17.48 | 22.70 |
| Absorption 1 eV above the least direct gap (1/µm) | 30.92 | 53.39 | 31.11 | 22.47 | 25.93 |
| Ideal solar efficiency of a 500 nm film (%) | 13.39 | 13.43 | 13.05 | 0.34 | 22.66 |
| Ideal solar efficiency of a 2 µm film (%) | 13.77 | 13.77 | 13.44 | 0.33 | 23.43 |
| Solar limit of a perfect absorber with the same gap (%) | 17.41 | 17.41 | 16.99 | 0.42 | 28.43 |
| Reflectance at 589 nm (%) | 25.54 | 25.81 | 25.40 | 0.31 | 30.10 |

The error bar of HSE06's gaps is the 0.0201 eV between its two meshes, and covers the mesh alone.

#### Limits

The least gap is 0.13 eV under the least direct one, and absorption between the two, which needs a phonon, is left out.

HSE06's own direct gap is as low as 2.30 eV at its few points, so the single shift's 2.39 eV is too high.

The shift rests on HSE06. Another hybrid can give another gap, which the error bars don't cover.

Local fields differ between the axes, so they can change the birefringence by far more than its error bar here. A self-consistent response to a field includes them, and this spectrum doesn't.

Gaussians at a few k-points give the absorption just above the edge as separate bumps, and what they spill under the least direct gap is cut from ε₂ but kept in ε₁. So the onset and any thin film's efficiency are rough.



Further known sources of error: the limited number of empty bands.

## Carrier masses of SbWS4F (S8)

The bands are VASP's, in r²SCAN, with a Hubbard U where the polymorph has one.

The values are those of state S8, which stands for the polymorph.

### The bands

The cell, in Å, is the one relaxed in r²SCAN+rVV10, with 42 atoms. Tensors below are in its Cartesian frame, directions in square brackets are the nearest short multiples of its vectors, within 8°, and k-points are fractions of its reciprocal vectors.

```
    5.5029    -0.0010    -0.0099
   -0.0164     9.4410     0.0103
   -2.6717    -3.1908    17.5117
```

The density was found in r²SCAN without spin–orbit coupling, in VASP, with plane waves to 500 eV on a 5×3×2 mesh. rVV10, which serves the forces, is left out.

VASP printed these iterations, with the energy, its change and the residuals:

```
       N       E                     dE             d eps       ncg     rms          rms(c)
DAV:   1    -0.723878375862E+03   -0.72388E+03   -0.15668E+01 12110   0.260E+01    0.690E+01
DAV:   2    -0.723030784567E+03    0.84759E+00   -0.40086E+00 13020   0.159E+01    0.451E+01
DAV:   3    -0.723313775073E+03   -0.28299E+00   -0.32943E+00 13260   0.194E+01    0.477E+00
DAV:   4    -0.723017353307E+03    0.29642E+00   -0.96485E-01 13540   0.857E+00    0.203E+00
DAV:   5    -0.723010294905E+03    0.70584E-02   -0.56912E-01 13450   0.428E+00    0.109E+00
DAV:   6    -0.723009300581E+03    0.99432E-03   -0.59558E-02 13100   0.130E+00    0.604E-01
DAV:   7    -0.723009837556E+03   -0.53697E-03   -0.10318E-02 12790   0.669E-01    0.362E-01
DAV:   8    -0.723009862525E+03   -0.24969E-04   -0.24034E-03 12170   0.369E-01    0.146E-01
DAV:   9    -0.723009752700E+03    0.10983E-03   -0.57969E-04  8780   0.199E-01    0.821E-02
DAV:  10    -0.723009713697E+03    0.39003E-04   -0.93632E-05  5470   0.168E-01    0.383E-02
DAV:  11    -0.723009718712E+03   -0.50149E-05   -0.77393E-05  5440   0.152E-01
   1 F= -.72300972E+03 E0= -.72300972E+03  d E =-.781486E-39
```

Transport needs the bands' slopes within a few kT of each edge, which a uniform mesh smooths over where a valley is narrow. So the levels were found on an 8×6×4 mesh, and its spacing was then halved, up to three times, wherever a band bends sharply near an edge. That gave 234 distinct k-points, 100 of them on the uniform mesh. 12 valence and 19 conduction bands come within 1.2 eV of the edges, and BoltzTraP2 fitted each by a Fourier series that reaches 129 Å in real space. The density, the levels and the fit took 6286 s on 60 CPUs (AMD EPYC).

These are the levels in eV that VASP returned at the 160 k-points that come nearest to either edge, with the nearest first. V1 is the highest valence level and C1 the lowest conduction level.

| k | V3 | V2 | V1 | C1 | C2 | C3 |
| --- | --- | --- | --- | --- | --- | --- |
| (0, 0.5, 0.5) | 3.7795 | 4.1571 | 4.2379 | 6.2583 | 6.4154 | 6.5040 |
| (0, 0.5, 0.25) | 3.7782 | 4.1596 | 4.2338 | 6.2855 | 6.4093 | 6.5137 |
| (0, 0, 0.125) | 3.9638 | 4.0238 | 4.0878 | 5.9539 | 5.9579 | 6.0820 |
| (0, 0, 0.25) | 3.9555 | 4.0317 | 4.0922 | 5.9541 | 5.9579 | 6.0852 |
| (0, 0, 0) | 3.9682 | 4.0196 | 4.0860 | 5.9542 | 5.9574 | 6.0791 |
| (0, 0, 0.5) | 3.9486 | 4.0400 | 4.0985 | 5.9542 | 5.9581 | 6.0870 |
| (0, 0, 0.375) | 3.9499 | 4.0378 | 4.0967 | 5.9543 | 5.9578 | 6.0865 |
| (0, 0.5, 0) | 3.7767 | 4.1625 | 4.2293 | 6.3279 | 6.3876 | 6.5343 |
| (0.438, 0, 0) | 3.6207 | 3.9080 | 3.9570 | 5.9545 | 6.1520 | 6.2760 |
| (0.438, 0, 0.125) | 3.6227 | 3.9089 | 3.9545 | 5.9545 | 6.1515 | 6.2715 |
| (0.438, 0, −0.125) | 3.6196 | 3.9077 | 3.9577 | 5.9552 | 6.1542 | 6.2720 |
| (0.438, 0, 0.25) | 3.6246 | 3.9101 | 3.9516 | 5.9554 | 6.1528 | 6.2649 |
| (0.438, 0, −0.25) | 3.6201 | 3.9083 | 3.9562 | 5.9563 | 6.1571 | 6.2646 |
| (0.438, 0, 0.375) | 3.6252 | 3.9110 | 3.9498 | 5.9565 | 6.1555 | 6.2606 |
| (0.438, 0, 0.5) | 3.6240 | 3.9109 | 3.9505 | 5.9572 | 6.1577 | 6.2589 |
| (0.438, 0, −0.375) | 3.6220 | 3.9097 | 3.9532 | 5.9572 | 6.1586 | 6.2597 |
| (0.438, 0.083, 0.125) | 3.5974 | 3.9286 | 3.9468 | 5.9601 | 6.1672 | 6.2650 |
| (0.438, 0.083, 0.25) | 3.5998 | 3.9299 | 3.9441 | 5.9608 | 6.1709 | 6.2605 |
| (0.438, 0.083, −0.125) | 3.5942 | 3.9228 | 3.9546 | 5.9611 | 6.1688 | 6.2529 |
| (0.438, 0.083, 0.375) | 3.6008 | 3.9276 | 3.9458 | 5.9620 | 6.1755 | 6.2537 |
| (0.438, 0.083, −0.375) | 3.5975 | 3.9222 | 3.9533 | 5.9631 | 6.1785 | 6.2427 |
| (0.438, −0.083, 0) | 3.6300 | 3.9031 | 3.9653 | 5.9656 | 6.1431 | 6.2527 |
| (0.438, −0.083, 0.125) | 3.6317 | 3.9040 | 3.9630 | 5.9658 | 6.1418 | 6.2470 |
| (0.438, −0.083, −0.125) | 3.6290 | 3.9031 | 3.9655 | 5.9662 | 6.1454 | 6.2544 |
| (0.438, −0.083, 0.25) | 3.6332 | 3.9055 | 3.9599 | 5.9666 | 6.1419 | 6.2426 |
| (0.438, −0.083, −0.25) | 3.6293 | 3.9041 | 3.9635 | 5.9671 | 6.1472 | 6.2508 |
| (0.438, −0.083, 0.375) | 3.6335 | 3.9069 | 3.9576 | 5.9674 | 6.1433 | 6.2420 |
| (0.438, −0.083, −0.375) | 3.6308 | 3.9057 | 3.9603 | 5.9678 | 6.1473 | 6.2465 |
| (0.438, −0.083, 0.5) | 3.6325 | 3.9070 | 3.9577 | 5.9681 | 6.1456 | 6.2440 |
| (0, 0.333, 0.5) | 3.9157 | 4.1150 | 4.2037 | 6.2245 | 6.3235 | 6.3726 |
| (0.438, 0.167, 0.125) | 3.5581 | 3.9365 | 3.9622 | 5.9817 | 6.1691 | 6.2373 |
| (0.438, 0.167, 0.25) | 3.5624 | 3.9352 | 3.9628 | 5.9821 | 6.1758 | 6.2347 |
| (0, 0.333, 0.25) | 3.9175 | 4.1180 | 4.1997 | 6.2610 | 6.3310 | 6.3712 |
| (0, 0.083, 0.125) | 3.9763 | 4.0220 | 4.0982 | 5.9858 | 6.0018 | 6.1034 |
| (0, 0.083, 0.5) | 3.9547 | 4.0376 | 4.1086 | 5.9858 | 6.0016 | 6.1010 |
| (0, 0.083, −0.375) | 3.9527 | 4.0459 | 4.1008 | 5.9858 | 6.0019 | 6.0974 |
| (0, 0.083, −0.125) | 3.9625 | 4.0486 | 4.0837 | 5.9858 | 6.0019 | 6.0942 |
| (0, 0.083, 0) | 3.9709 | 4.0347 | 4.0889 | 5.9859 | 6.0015 | 6.0975 |
| (0, 0.083, 0.25) | 3.9718 | 4.0209 | 4.1063 | 5.9860 | 6.0017 | 6.1054 |
| (0.375, 0, 0) | 3.6485 | 3.9334 | 3.9756 | 5.9862 | 6.1256 | 6.3408 |
| (0.375, 0, 0.125) | 3.6472 | 3.9342 | 3.9747 | 5.9864 | 6.1244 | 6.3362 |
| (0, 0.083, −0.25) | 3.9557 | 4.0516 | 4.0896 | 5.9866 | 6.0021 | 6.0948 |
| (0.375, 0, −0.125) | 3.6484 | 3.9331 | 3.9757 | 5.9867 | 6.1280 | 6.3349 |
| (0, 0.083, 0.375) | 3.9620 | 4.0285 | 4.1104 | 5.9871 | 6.0021 | 6.1043 |
| (0.375, 0, 0.25) | 3.6452 | 3.9352 | 3.9733 | 5.9872 | 6.1246 | 6.3271 |
| (0.375, 0, −0.25) | 3.6471 | 3.9337 | 3.9747 | 5.9875 | 6.1297 | 6.3260 |
| (0.375, 0, 0.375) | 3.6436 | 3.9358 | 3.9723 | 5.9880 | 6.1263 | 6.3205 |
| (0.375, 0, −0.375) | 3.6451 | 3.9347 | 3.9733 | 5.9883 | 6.1299 | 6.3203 |
| (0.375, 0, 0.5) | 3.6436 | 3.9356 | 3.9723 | 5.9884 | 6.1285 | 6.3182 |
| (0.438, −0.167, 0) | 3.6174 | 3.9175 | 3.9746 | 5.9891 | 6.1455 | 6.2135 |
| (0.438, −0.167, 0.125) | 3.6184 | 3.9191 | 3.9722 | 5.9891 | 6.1439 | 6.2103 |
| (0.438, −0.167, −0.125) | 3.6167 | 3.9170 | 3.9750 | 5.9895 | 6.1478 | 6.2149 |
| (0.438, −0.167, 0.25) | 3.6189 | 3.9213 | 3.9688 | 5.9896 | 6.1435 | 6.2090 |
| (0.438, −0.167, −0.25) | 3.6166 | 3.9178 | 3.9732 | 5.9901 | 6.1495 | 6.2136 |
| (0.438, −0.167, 0.375) | 3.6187 | 3.9228 | 3.9665 | 5.9902 | 6.1448 | 6.2094 |
| (0.438, −0.167, −0.375) | 3.6172 | 3.9199 | 3.9700 | 5.9906 | 6.1494 | 6.2124 |
| (0.438, −0.167, 0.5) | 3.6180 | 3.9221 | 3.9670 | 5.9907 | 6.1472 | 6.2112 |
| (0.5, 0, 0) | 3.5950 | 3.8882 | 3.9415 | 5.9913 | 6.2247 | 6.2600 |
| (0, 0.333, −0.25) | 3.9127 | 4.1250 | 4.1923 | 6.2248 | 6.3188 | 6.3702 |
| (0.375, 0.083, 0) | 3.6204 | 3.9498 | 3.9724 | 5.9922 | 6.1428 | 6.3189 |
| (0.375, 0.083, 0.125) | 3.6195 | 3.9538 | 3.9682 | 5.9924 | 6.1416 | 6.3249 |
| (0.375, 0.083, −0.125) | 3.6178 | 3.9474 | 3.9748 | 5.9928 | 6.1458 | 6.3084 |
| (0.375, 0.083, 0.25) | 3.6151 | 3.9582 | 3.9636 | 5.9932 | 6.1428 | 6.3210 |
| (0.5, 0, 0.25) | 3.5973 | 3.8897 | 3.9383 | 5.9933 | 6.2320 | 6.2455 |
| (0.375, 0.083, −0.25) | 3.6125 | 3.9470 | 3.9750 | 5.9937 | 6.1488 | 6.3010 |
| (0.125, 0.5, 0.5) | 3.7143 | 4.1157 | 4.1899 | 6.2764 | 6.4772 | 6.5174 |
| (0.375, 0.083, 0.375) | 3.6086 | 3.9565 | 3.9651 | 5.9941 | 6.1455 | 6.3127 |
| (0.375, 0.083, −0.375) | 3.6066 | 3.9487 | 3.9731 | 5.9945 | 6.1499 | 6.3004 |
| (0.125, 0.5, 0.25) | 3.7131 | 4.1159 | 4.1891 | 6.2971 | 6.4633 | 6.5232 |
| (0.375, 0.083, 0.5) | 3.6044 | 3.9520 | 3.9696 | 5.9947 | 6.1485 | 6.3051 |
| (0.375, −0.083, 0) | 3.6613 | 3.9197 | 3.9876 | 5.9951 | 6.1194 | 6.3187 |
| (0.5, 0, 0.5) | 3.5995 | 3.8919 | 3.9345 | 5.9953 | 6.2325 | 6.2450 |
| (0.375, −0.083, −0.125) | 3.6619 | 3.9198 | 3.9874 | 5.9953 | 6.1213 | 6.3175 |
| (0.375, −0.083, 0.125) | 3.6610 | 3.9204 | 3.9868 | 5.9954 | 6.1180 | 6.3128 |
| (0.375, −0.083, −0.25) | 3.6624 | 3.9205 | 3.9862 | 5.9958 | 6.1225 | 6.3122 |
| (0.375, −0.083, 0.25) | 3.6612 | 3.9214 | 3.9854 | 5.9959 | 6.1179 | 6.3057 |
| (0.375, −0.083, −0.375) | 3.6625 | 3.9217 | 3.9847 | 5.9964 | 6.1223 | 6.3050 |
| (0.375, −0.083, 0.375) | 3.6617 | 3.9223 | 3.9841 | 5.9965 | 6.1190 | 6.3019 |
| (0, 0.333, 0) | 3.9146 | 4.1292 | 4.1870 | 6.2596 | 6.3327 | 6.3665 |
| (0.375, −0.083, 0.5) | 3.6623 | 3.9224 | 3.9838 | 5.9967 | 6.1209 | 6.3018 |
| (0.125, 0.5, −0.25) | 3.7104 | 4.1180 | 4.1866 | 6.3156 | 6.4661 | 6.5216 |
| (0.125, 0.5, 0) | 3.7090 | 4.1183 | 4.1856 | 6.3554 | 6.4286 | 6.5291 |
| (0.375, 0.167, 0) | 3.5928 | 3.9464 | 3.9955 | 6.0123 | 6.1587 | 6.2774 |
| (0.375, 0.167, 0.125) | 3.5941 | 3.9491 | 3.9924 | 6.0125 | 6.1578 | 6.2864 |
| (0.438, 0.25, 0.125) | 3.5295 | 3.9379 | 3.9938 | 6.0129 | 6.1422 | 6.2094 |
| (0.375, 0.167, 0.25) | 3.5908 | 3.9499 | 3.9914 | 6.0133 | 6.1604 | 6.2868 |
| (0.375, 0.167, −0.25) | 3.5789 | 3.9423 | 3.9998 | 6.0136 | 6.1681 | 6.2582 |
| (0.062, 0, 0.5) | 3.9361 | 4.0306 | 4.0919 | 6.0137 | 6.0189 | 6.1090 |
| (0.375, −0.167, −0.125) | 3.6480 | 3.9256 | 3.9986 | 6.0137 | 6.1295 | 6.2764 |
| (0.375, −0.167, 0) | 3.6478 | 3.9256 | 3.9987 | 6.0138 | 6.1279 | 6.2790 |
| (0.062, 0, −0.375) | 3.9404 | 4.0266 | 4.0896 | 6.0139 | 6.0187 | 6.1083 |
| (0.062, 0, −0.25) | 3.9485 | 4.0195 | 4.0851 | 6.0139 | 6.0188 | 6.1065 |
| (0.062, 0, −0.125) | 3.9566 | 4.0126 | 4.0809 | 6.0139 | 6.0188 | 6.1031 |
| (0.375, −0.167, −0.25) | 3.6489 | 3.9271 | 3.9971 | 6.0140 | 6.1305 | 6.2718 |
| (0.375, 0.167, 0.375) | 3.5832 | 3.9481 | 3.9933 | 6.0140 | 6.1648 | 6.2793 |
| (0.062, 0, 0.25) | 3.9423 | 4.0261 | 4.0863 | 6.0141 | 6.0188 | 6.1070 |
| (0.062, 0, 0.375) | 3.9368 | 4.0305 | 4.0905 | 6.0142 | 6.0197 | 6.1086 |
| (0.375, −0.167, 0.125) | 3.6485 | 3.9270 | 3.9972 | 6.0142 | 6.1265 | 6.2776 |
| (0.062, 0, 0.125) | 3.9510 | 4.0186 | 4.0817 | 6.0144 | 6.0185 | 6.1051 |
| (0.375, 0.167, 0.5) | 3.5731 | 3.9452 | 3.9964 | 6.0145 | 6.1693 | 6.2685 |
| (0.375, −0.167, −0.375) | 3.6501 | 3.9293 | 3.9948 | 6.0145 | 6.1303 | 6.2693 |
| (0.062, 0, 0) | 3.9579 | 4.0119 | 4.0795 | 6.0146 | 6.0200 | 6.1018 |
| (0.375, −0.167, 0.25) | 3.6497 | 3.9292 | 3.9949 | 6.0147 | 6.1262 | 6.2738 |
| (0.375, −0.167, 0.5) | 3.6508 | 3.9309 | 3.9931 | 6.0149 | 6.1289 | 6.2695 |
| (0.375, −0.167, 0.375) | 3.6507 | 3.9309 | 3.9932 | 6.0150 | 6.1272 | 6.2713 |
| (0.438, −0.25, 0) | 3.5800 | 3.9462 | 3.9859 | 6.0151 | 6.1518 | 6.1755 |
| (0.438, −0.25, 0.25) | 3.5789 | 3.9514 | 3.9797 | 6.0155 | 6.1509 | 6.1738 |
| (0.438, −0.25, −0.25) | 3.5786 | 3.9452 | 3.9860 | 6.0155 | 6.1565 | 6.1749 |
| (0.438, −0.25, 0.5) | 3.5773 | 3.9505 | 3.9796 | 6.0159 | 6.1563 | 6.1741 |
| (0.125, 0.333, 0.25) | 3.8647 | 4.0892 | 4.1650 | 6.2847 | 6.4023 | 6.4285 |
| (0.125, 0.333, 0.5) | 3.8613 | 4.0915 | 4.1639 | 6.2482 | 6.3830 | 6.4498 |
| (0.5, 0.167, 0) | 3.5703 | 3.9194 | 3.9452 | 6.0243 | 6.1814 | 6.2387 |
| (0.5, 0.167, 0.25) | 3.5730 | 3.9186 | 3.9446 | 6.0251 | 6.1886 | 6.2438 |
| (0.125, −0.333, 0.5) | 3.8605 | 4.0652 | 4.1578 | 6.2623 | 6.3893 | 6.4389 |
| (0.5, 0.167, −0.25) | 3.5716 | 3.9187 | 3.9452 | 6.0271 | 6.1771 | 6.2346 |
| (0.5, 0.167, 0.5) | 3.5742 | 3.9182 | 3.9444 | 6.0277 | 6.1830 | 6.2434 |
| (0.125, 0.333, 0) | 3.8609 | 4.0989 | 4.1545 | 6.2914 | 6.4014 | 6.4381 |
| (0.125, −0.333, 0.25) | 3.8558 | 4.0695 | 4.1528 | 6.2519 | 6.3704 | 6.4486 |
| (0.125, 0.333, −0.25) | 3.8574 | 4.1019 | 4.1526 | 6.2537 | 6.3816 | 6.4592 |
| (0.125, −0.333, −0.25) | 3.8591 | 4.0722 | 4.1510 | 6.3002 | 6.3894 | 6.4228 |
| (0.375, −0.25, −0.25) | 3.6066 | 3.9523 | 4.0053 | 6.0330 | 6.1495 | 6.2309 |
| (0.375, −0.25, −0.125) | 3.6058 | 3.9502 | 4.0071 | 6.0330 | 6.1483 | 6.2330 |
| (0.375, −0.25, −0.375) | 3.6079 | 3.9559 | 4.0019 | 6.0334 | 6.1492 | 6.2317 |
| (0.375, −0.25, 0) | 3.6061 | 3.9506 | 4.0067 | 6.0337 | 6.1466 | 6.2369 |
| (0.375, −0.25, 0.5) | 3.6090 | 3.9591 | 3.9988 | 6.0342 | 6.1479 | 6.2347 |
| (0.375, −0.25, 0.125) | 3.6073 | 3.9532 | 4.0042 | 6.0345 | 6.1454 | 6.2397 |
| (0.375, −0.25, 0.375) | 3.6094 | 3.9596 | 3.9982 | 6.0349 | 6.1461 | 6.2377 |
| (0.375, −0.25, 0.25) | 3.6087 | 3.9569 | 4.0007 | 6.0350 | 6.1452 | 6.2401 |
| (0.125, −0.333, 0) | 3.8544 | 4.0774 | 4.1451 | 6.2826 | 6.3799 | 6.4308 |
| (0.375, 0.25, 0.125) | 3.5731 | 3.9463 | 4.0196 | 6.0400 | 6.1576 | 6.2497 |
| (0.375, 0.25, 0.25) | 3.5723 | 3.9463 | 4.0195 | 6.0407 | 6.1616 | 6.2496 |
| (0.062, −0.083, 0) | 3.9526 | 4.0306 | 4.0781 | 6.0429 | 6.0576 | 6.1167 |
| (0.062, −0.083, 0.25) | 3.9395 | 4.0402 | 4.0845 | 6.0432 | 6.0579 | 6.1163 |
| (0.062, −0.083, −0.25) | 3.9603 | 4.0103 | 4.0960 | 6.0432 | 6.0579 | 6.1266 |
| (0.062, −0.083, 0.5) | 3.9439 | 4.0240 | 4.1016 | 6.0434 | 6.0576 | 6.1234 |
| (0.375, −0.333, −0.25) | 3.5450 | 3.9787 | 4.0146 | 6.0450 | 6.1579 | 6.2131 |
| (0.375, −0.333, 0) | 3.5454 | 3.9788 | 4.0140 | 6.0471 | 6.1580 | 6.2127 |
| (0.375, −0.333, 0.5) | 3.5472 | 3.9875 | 4.0064 | 6.0476 | 6.1597 | 6.2166 |
| (0.062, 0.083, −0.375) | 3.9447 | 4.0427 | 4.0918 | 6.0476 | 6.0555 | 6.1180 |
| (0.062, 0.083, 0.375) | 3.9518 | 4.0266 | 4.1039 | 6.0479 | 6.0566 | 6.1246 |
| (0.062, 0.083, 0.125) | 3.9683 | 4.0146 | 4.0949 | 6.0481 | 6.0550 | 6.1248 |
| (0.062, 0.083, −0.125) | 3.9567 | 4.0378 | 4.0801 | 6.0482 | 6.0549 | 6.1176 |
| (0, 0.167, 0.5) | 3.9691 | 4.0436 | 4.1347 | 6.0806 | 6.1077 | 6.1422 |
| (0.375, −0.333, 0.25) | 3.5478 | 3.9878 | 4.0055 | 6.0496 | 6.1592 | 6.2167 |
| (0, 0.167, 0.25) | 3.9781 | 4.0379 | 4.1306 | 6.0802 | 6.1087 | 6.1523 |
| (0.5, 0.5, 0) | 3.4412 | 3.9649 | 4.0291 | 6.0567 | 6.0797 | 6.1527 |
| (0.5, 0.5, 0.25) | 3.4347 | 3.9616 | 4.0326 | 6.0579 | 6.0787 | 6.1532 |
| (0.375, 0.5, −0.25) | 3.4692 | 3.9746 | 4.0523 | 6.0590 | 6.1273 | 6.2213 |
| (0.5, 0.5, 0.5) | 3.4250 | 3.9585 | 4.0358 | 6.0591 | 6.0792 | 6.1539 |
| (0.375, 0.5, 0) | 3.4710 | 3.9783 | 4.0478 | 6.0601 | 6.1305 | 6.2170 |
| (0.375, 0.333, 0) | 3.5406 | 3.9508 | 4.0423 | 6.0615 | 6.1416 | 6.2198 |
| (0.375, 0.333, −0.25) | 3.5382 | 3.9464 | 4.0475 | 6.0620 | 6.1477 | 6.2068 |
| (0.375, 0.333, 0.25) | 3.5417 | 3.9519 | 4.0411 | 6.0635 | 6.1477 | 6.2185 |
| (0.375, 0.333, 0.5) | 3.5393 | 3.9473 | 4.0464 | 6.0636 | 6.1553 | 6.2065 |
| (0.375, 0.5, 0.5) | 3.4728 | 3.9750 | 4.0522 | 6.0639 | 6.1370 | 6.2075 |
| (0.375, 0.5, 0.25) | 3.4746 | 3.9788 | 4.0475 | 6.0650 | 6.1403 | 6.2039 |
| (0.5, 0.333, 0.25) | 3.4888 | 3.9485 | 4.0003 | 6.0709 | 6.1056 | 6.1914 |
| (0.5, 0.333, 0.5) | 3.4811 | 3.9448 | 4.0040 | 6.0715 | 6.1080 | 6.1922 |
| (0, 0.167, −0.25) | 3.9601 | 4.0707 | 4.1109 | 6.0801 | 6.1078 | 6.1352 |
| (0.5, 0.333, 0) | 3.4912 | 3.9516 | 3.9975 | 6.0748 | 6.1004 | 6.1811 |

BoltzTraP2 returned 4.2378 eV for the valence band's top and 5.9459 eV for the conduction band's bottom. Their difference is a gap of 1.708 eV, against 1.747 eV in the run that relaxed the cell, which had rVV10 and other settings. A semilocal gap is too narrow, and a hybrid functional widens it by mixing in exact exchange. In separate runs in our DFT code, the dielectric-dependent hybrid of r²SCAN made this state's gap 0.699 eV wider than r²SCAN did, so for transport the two sides were moved that much further apart. That matters only for carriers that heat excites across it, and leaves the masses as they are.

A series can swing between its points, so 40 further k-points beside the edges were calculated and kept out of the fit:

| k | V1 calculated | V1 fitted | C1 calculated | C1 fitted |
| --- | --- | --- | --- | --- |
| (0.004, −0.012, −0.011) | 4.0861 | 4.0861 | 5.9553 | 5.9549 |
| (−0.02, −0.009, 0.028) | 4.0854 | 4.0853 | 5.9606 | 5.9607 |
| (−0.012, 0.032, −0.071) | 4.0849 | 4.0842 | 5.9602 | 5.9602 |
| (−0.051, 0.059, 0.057) | 4.0832 | 4.0829 | 6.0089 | 6.0095 |
| (0.004, −0.012, 0.239) | 4.0906 | 4.0904 | 5.9551 | 5.9547 |
| (−0.02, −0.009, 0.278) | 4.0917 | 4.0916 | 5.9608 | 5.9607 |
| (−0.012, 0.032, 0.179) | 4.0928 | 4.0932 | 5.9600 | 5.9604 |
| (−0.051, 0.059, 0.307) | 4.0973 | 4.0974 | 6.0092 | 6.0098 |
| (0.004, −0.012, 0.489) | 4.0986 | 4.0986 | 5.9546 | 5.9549 |
| (−0.02, −0.009, −0.472) | 4.0980 | 4.0980 | 5.9607 | 5.9605 |
| (−0.012, 0.032, 0.429) | 4.1005 | 4.1003 | 5.9610 | 5.9610 |
| (−0.051, 0.059, −0.443) | 4.0975 | 4.0974 | 6.0094 | 6.0097 |
| (0.004, 0.322, 0.239) | 4.1947 | 4.1948 | 6.2554 | 6.2541 |
| (−0.02, 0.325, 0.278) | 4.1951 | 4.1951 | 6.2543 | 6.2527 |
| (−0.012, 0.365, 0.179) | 4.2068 | 4.2066 | 6.2863 | 6.2858 |
| (−0.051, 0.392, 0.307) | 4.2110 | 4.2106 | 6.2809 | 6.2800 |
| (0.004, 0.322, 0.489) | 4.1995 | 4.1995 | 6.2206 | 6.2199 |
| (−0.02, 0.325, −0.472) | 4.1981 | 4.1979 | 6.2201 | 6.2186 |
| (−0.012, 0.365, 0.429) | 4.2143 | 4.2144 | 6.2450 | 6.2467 |
| (−0.051, 0.392, −0.443) | 4.2132 | 4.2134 | 6.2464 | 6.2439 |
| (0.004, 0.488, −0.011) | 4.2291 | 4.2290 | 6.3272 | 6.3273 |
| (−0.02, 0.491, 0.028) | 4.2280 | 4.2281 | 6.3286 | 6.3276 |
| (−0.012, −0.468, −0.071) | 4.2282 | 4.2282 | 6.3235 | 6.3231 |
| (−0.051, −0.441, 0.057) | 4.2165 | 4.2171 | 6.3181 | 6.3169 |
| (0.004, 0.488, 0.239) | 4.2336 | 4.2335 | 6.2892 | 6.2896 |
| (−0.02, 0.491, 0.278) | 4.2330 | 4.2329 | 6.2833 | 6.2828 |
| (−0.012, −0.468, 0.179) | 4.2292 | 4.2295 | 6.2940 | 6.2959 |
| (−0.051, −0.441, 0.307) | 4.2210 | 4.2219 | 6.2692 | 6.2670 |
| (0.004, 0.488, 0.489) | 4.2377 | 4.2377 | 6.2584 | 6.2583 |
| (−0.02, 0.491, −0.472) | 4.2365 | 4.2366 | 6.2590 | 6.2581 |
| (−0.012, −0.468, 0.429) | 4.2354 | 4.2356 | 6.2581 | 6.2574 |
| (−0.051, −0.441, −0.443) | 4.2261 | 4.2268 | 6.2603 | 6.2579 |
| (0.379, −0.012, −0.011) | 3.9769 | 3.9769 | 5.9799 | 5.9796 |
| (0.355, −0.009, 0.028) | 3.9771 | 3.9770 | 6.0335 | 6.0357 |
| (0.363, 0.032, −0.071) | 3.9729 | 3.9733 | 6.0141 | 6.0157 |
| (0.324, 0.059, 0.057) | 3.9735 | 3.9738 | 6.1381 | 6.1412 |
| (0.379, −0.012, 0.239) | 3.9745 | 3.9749 | 5.9807 | 5.9804 |
| (0.355, −0.009, 0.278) | 3.9769 | 3.9770 | 6.0353 | 6.0372 |
| (0.363, 0.032, 0.179) | 3.9713 | 3.9706 | 6.0147 | 6.0161 |
| (0.324, 0.059, 0.307) | 3.9750 | 3.9747 | 6.1428 | 6.1446 |

Over all the bands, weighted by how near each level is to its edge, the root mean square miss is 1.8 meV. The series overshoots the calculated edges by 8 meV at most.

### Valleys and band edges

A valley is a minimum of a band's distance from the gap. Minima with a barrier of under 15 meV between them count as one valley, which is placed at a point of symmetry if it holds one, and its depth is that of its lowest point. These lie within 0.3 eV of their edge. Copies are those that symmetry makes, less any that are joined in that way, and more copies or bands hold more carriers at the same energy.

| Carriers | k | Depth (eV) | Copies | Bands |
| --- | --- | --- | --- | --- |
| holes | (0, 0.5, 0.5) | 0.000 | 1 | 1 |
| holes | (0, 0.5, 0) | 0.075 | 1 | 1 |
| holes | (0, 0, 0) | 0.258 | 1 | 1 |
| holes | (0, 0, 0) | 0.292 | 1 | 2 |
| electrons | (−0.417, −0.021, −0.042) | 0.000 | 2 | 1 |
| electrons | (0, 0, 0.5) | 0.008 | 1 | 1 |
| electrons | (0, 0, 0) | 0.011 | 1 | 1 |
| electrons | (0.5, 0.5, 0.5) | 0.126 | 1 | 1 |
| electrons | (0, 0, 0) | 0.133 | 1 | 2 |
| electrons | (0.403, −0.083, 0.208) | 0.160 | 2 | 1 |
| electrons | (0.5, 0.5, 0) | 0.206 | 1 | 1 |
| electrons | (0.5, 0.5, 0) | 0.221 | 1 | 1 |
| electrons | (0.5, 0.5, 0.5) | 0.277 | 1 | 1 |

The highest valence band is 0.30 eV wide among the calculated points, and the lowest conduction band 0.40 eV.

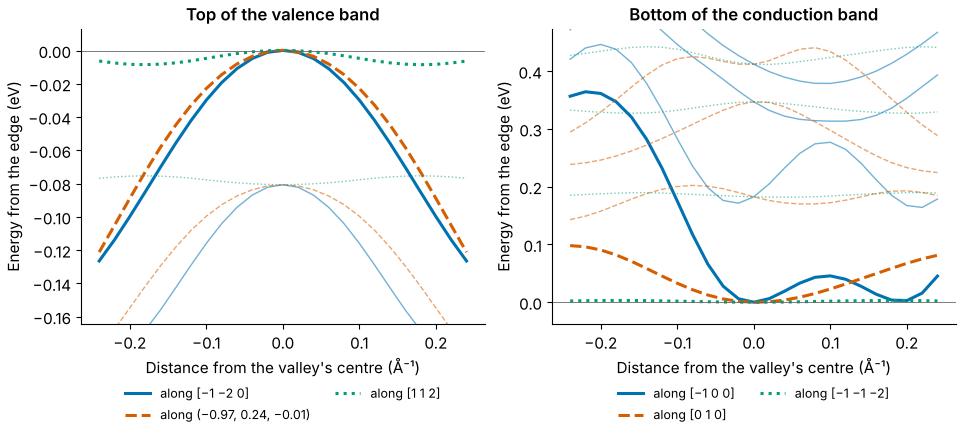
The interpolated bands of SbWS4F (S8) near each edge, in r²SCAN, along the three principal axes of that side's conductivity. Thick lines are the band at the edge, and thin ones any of the next three that come into view. The two panels have their own scales.

The band at the holes' edge, in eV from that edge, through k = (0, 0.5, 0.5):

| Distance (Å⁻¹) | Along [−1 −2 0] | Along (−0.97, 0.24, −0.01) | Along [1 1 2] |
| --- | --- | --- | --- |
| −0.24 | −0.1265 | −0.1212 | −0.0063 |
| −0.22 | −0.1138 | −0.1051 | −0.0075 |
| −0.20 | −0.0998 | −0.0889 | −0.0083 |
| −0.18 | −0.0851 | −0.0731 | −0.0085 |
| −0.16 | −0.0702 | −0.0582 | −0.0082 |
| −0.14 | −0.0557 | −0.0448 | −0.0074 |
| −0.12 | −0.0421 | −0.0329 | −0.0062 |
| −0.10 | −0.0298 | −0.0228 | −0.0047 |
| −0.08 | −0.0193 | −0.0145 | −0.0032 |
| −0.06 | −0.0109 | −0.0081 | −0.0018 |
| −0.04 | −0.0048 | −0.0035 | −0.0008 |
| −0.02 | −0.0011 | −0.0008 | −0.0001 |
| 0.00 | 0.0001 | 0.0001 | 0.0001 |
| 0.02 | −0.0011 | −0.0008 | −0.0001 |
| 0.04 | −0.0048 | −0.0035 | −0.0008 |
| 0.06 | −0.0109 | −0.0081 | −0.0018 |
| 0.08 | −0.0193 | −0.0145 | −0.0032 |
| 0.10 | −0.0298 | −0.0228 | −0.0047 |
| 0.12 | −0.0421 | −0.0329 | −0.0062 |
| 0.14 | −0.0557 | −0.0448 | −0.0074 |
| 0.16 | −0.0702 | −0.0582 | −0.0082 |
| 0.18 | −0.0851 | −0.0731 | −0.0085 |
| 0.20 | −0.0998 | −0.0889 | −0.0083 |
| 0.22 | −0.1138 | −0.1051 | −0.0075 |
| 0.24 | −0.1265 | −0.1212 | −0.0063 |

Its rise is its mean move away from the gap at ±0.04 Å⁻¹, and a parabola has m/mₑ = 3.81 eV Å² × k² over that rise. These masses are the fitted series' at this one point, and the next section's average over all the warm carriers. A rise that is smaller than the fit's miss of 1.8 meV gives only a rough one.

| Along | Rise (meV) | Mass (mₑ) |
| --- | --- | --- |
| [−1 −2 0] | 4.90 | 1.2 |
| (−0.97, 0.24, −0.01) | 3.60 | 1.7 |
| [1 1 2] | 0.90 | 6.8 |

The band at the electrons' edge, in eV from that edge, through k = (−0.417, −0.021, −0.042):

| Distance (Å⁻¹) | Along [−1 0 0] | Along [0 1 0] | Along [−1 −1 −2] |
| --- | --- | --- | --- |
| −0.24 | 0.3566 | 0.0980 | 0.0022 |
| −0.22 | 0.3643 | 0.0959 | 0.0026 |
| −0.20 | 0.3614 | 0.0904 | 0.0029 |
| −0.18 | 0.3471 | 0.0819 | 0.0030 |
| −0.16 | 0.3207 | 0.0709 | 0.0030 |
| −0.14 | 0.2819 | 0.0583 | 0.0027 |
| −0.12 | 0.2322 | 0.0453 | 0.0023 |
| −0.10 | 0.1751 | 0.0328 | 0.0018 |
| −0.08 | 0.1172 | 0.0216 | 0.0013 |
| −0.06 | 0.0658 | 0.0124 | 0.0008 |
| −0.04 | 0.0277 | 0.0056 | 0.0004 |
| −0.02 | 0.0060 | 0.0015 | 0.0001 |
| 0.00 | 0.0000 | 0.0000 | 0.0000 |
| 0.02 | 0.0061 | 0.0008 | 0.0001 |
| 0.04 | 0.0190 | 0.0037 | 0.0003 |
| 0.06 | 0.0330 | 0.0086 | 0.0007 |
| 0.08 | 0.0431 | 0.0151 | 0.0013 |
| 0.10 | 0.0456 | 0.0229 | 0.0018 |
| 0.12 | 0.0397 | 0.0315 | 0.0023 |
| 0.14 | 0.0277 | 0.0405 | 0.0026 |
| 0.16 | 0.0138 | 0.0496 | 0.0029 |
| 0.18 | 0.0037 | 0.0586 | 0.0030 |
| 0.20 | 0.0028 | 0.0673 | 0.0030 |
| 0.22 | 0.0158 | 0.0750 | 0.0027 |
| 0.24 | 0.0452 | 0.0813 | 0.0022 |

Its rises and masses are found in the same way. A rise that is smaller than the fit's miss gives only a rough mass.

| Along | Rise (meV) | Mass (mₑ) |
| --- | --- | --- |
| [−1 0 0] | 23.35 | 0.26 |
| [0 1 0] | 4.65 | 1.3 |
| [−1 −1 −2] | 0.35 | 17 |

### Effective masses

The mass that counts for conduction averages over every valley and band that the carriers occupy. With one time τ between collisions, σ = ne²τ/m, so the calculated σ/τ and n give the tensor 1/m without any knowledge of τ.

For holes at 300 K, BoltzTraP2 returned these densities and conductivities, with σ/τ in 10¹⁶ S/(m s):

| Fermi level into the band (eV) | Holes per cm³ | xx | xy | xz | yy | yz | zz |
| --- | --- | --- | --- | --- | --- | --- | --- |
| −0.230 | 1.17×10¹⁶ | 0.0177 | 0.0012 | 0.0000 | 0.0222 | −0.0003 | 0.0010 |
| −0.210 | 2.55×10¹⁶ | 0.0383 | 0.0026 | 0.0001 | 0.0481 | −0.0007 | 0.0022 |
| −0.190 | 5.52×10¹⁶ | 0.0830 | 0.0057 | 0.0002 | 0.1043 | −0.0016 | 0.0047 |
| −0.170 | 1.20×10¹⁷ | 0.1798 | 0.0123 | 0.0004 | 0.2260 | −0.0034 | 0.0103 |
| −0.150 | 2.59×10¹⁷ | 0.3895 | 0.0267 | 0.0008 | 0.4895 | −0.0074 | 0.0222 |
| −0.130 | 5.61×10¹⁷ | 0.8431 | 0.0579 | 0.0017 | 1.0594 | −0.0160 | 0.0481 |
| −0.110 | 1.21×10¹⁸ | 1.8216 | 0.1250 | 0.0037 | 2.2884 | −0.0346 | 0.1038 |
| −0.090 | 2.61×10¹⁸ | 3.9210 | 0.2689 | 0.0080 | 4.9240 | −0.0742 | 0.2232 |
| −0.070 | 5.58×10¹⁸ | 8.3740 | 0.5735 | 0.0170 | 10.5071 | −0.1577 | 0.4754 |
| −0.050 | 1.18×10¹⁹ | 17.5987 | 1.2020 | 0.0351 | 22.0420 | −0.3283 | 0.9943 |
| −0.030 | 2.41×10¹⁹ | 35.8594 | 2.4373 | 0.0699 | 44.7484 | −0.6574 | 2.0099 |
| −0.010 | 4.70×10¹⁹ | 69.2757 | 4.6746 | 0.1308 | 85.8322 | −1.2374 | 3.8467 |
| +0.010 | 8.57×10¹⁹ | 123.8430 | 8.3047 | 0.2290 | 151.4920 | −2.1516 | 6.8604 |

Between those rows, the 1.0×10¹⁷ holes per cm³ of a net doping of 10¹⁷ have this σ/τ, in the same unit:

```
    0.1504     0.0103     0.0003
    0.0103     0.1890    -0.0029
    0.0003    -0.0029     0.0086
```

Dividing by ne²/mₑ = 0.2818, also in that unit, gives 1/m in 1/mₑ:

```
    0.534     0.037     0.001
    0.037     0.671    -0.010
    0.001    -0.010     0.030
```

Its principal masses are 1.5 along [1 2 0], 1.9 along (0.97, −0.24, 0.01) and over 30 along [1 1 2]. The conductivity mass of grains side by side is their harmonic mean, 2.43 mₑ. The Fermi level lies 0.175 eV from the edge, inside the gap, where one parabolic band of free electrons would hold 2.92×10¹⁶ per cm³. The density-of-states mass is therefore (1.00×10¹⁷/2.92×10¹⁶)^(2/3) = 2.27 mₑ.

With four different tenths of the k-points left out of the fit, though never the two at the edges, the conductivity mass is 2.425, 2.420, 2.429 and 2.436. Its largest change, 0.010 mₑ, is taken as the error from the sampling.

For electrons at 300 K, BoltzTraP2 returned these densities and conductivities, with σ/τ in 10¹⁶ S/(m s):

| Fermi level into the band (eV) | Electrons per cm³ | xx | xy | xz | yy | yz | zz |
| --- | --- | --- | --- | --- | --- | --- | --- |
| −0.237 | 1.16×10¹⁶ | 0.0909 | 0.0000 | −0.0002 | 0.0363 | 0.0000 | 0.0001 |
| −0.217 | 2.52×10¹⁶ | 0.1971 | 0.0001 | −0.0004 | 0.0787 | 0.0000 | 0.0003 |
| −0.197 | 5.47×10¹⁶ | 0.4273 | 0.0002 | −0.0008 | 0.1706 | 0.0001 | 0.0006 |
| −0.177 | 1.19×10¹⁷ | 0.9260 | 0.0005 | −0.0018 | 0.3698 | 0.0002 | 0.0013 |
| −0.157 | 2.57×10¹⁷ | 2.0063 | 0.0011 | −0.0038 | 0.8012 | 0.0005 | 0.0029 |
| −0.137 | 5.56×10¹⁷ | 4.3436 | 0.0024 | −0.0083 | 1.7349 | 0.0010 | 0.0063 |
| −0.117 | 1.20×10¹⁸ | 9.3899 | 0.0052 | −0.0180 | 3.7516 | 0.0022 | 0.0135 |
| −0.097 | 2.60×10¹⁸ | 20.2352 | 0.0112 | −0.0388 | 8.0901 | 0.0049 | 0.0292 |
| −0.077 | 5.57×10¹⁸ | 43.3176 | 0.0245 | −0.0830 | 17.3430 | 0.0106 | 0.0625 |
| −0.057 | 1.18×10¹⁹ | 91.4633 | 0.0536 | −0.1755 | 36.7242 | 0.0231 | 0.1324 |
| −0.037 | 2.45×10¹⁹ | 187.9520 | 0.1171 | −0.3613 | 75.8772 | 0.0502 | 0.2740 |
| −0.017 | 4.87×10¹⁹ | 367.8120 | 0.2493 | −0.7101 | 149.8220 | 0.1086 | 0.5444 |
| +0.003 | 9.07×10¹⁹ | 667.1780 | 0.4824 | −1.3000 | 274.8560 | 0.2282 | 1.0199 |

Between those rows, the 1.0×10¹⁷ electrons per cm³ of a net doping of 10¹⁷ have this σ/τ, in the same unit:

```
    0.7809     0.0004    -0.0015
    0.0004     0.3118     0.0002
   -0.0015     0.0002     0.0011
```

Dividing by ne²/mₑ = 0.2818, also in that unit, gives 1/m in 1/mₑ:

```
    2.771     0.002    -0.005
    0.002     1.107     0.001
   -0.005     0.001     0.004
```

Its principal masses are 0.36 along [1 0 0], 0.90 along [0 1 0] and over 30 along [1 1 2]. The conductivity mass of grains side by side is their harmonic mean, 0.773 mₑ. The Fermi level lies 0.182 eV from the edge, inside the gap, where one parabolic band of free electrons would hold 2.24×10¹⁶ per cm³. The density-of-states mass is therefore (1.00×10¹⁷/2.24×10¹⁶)^(2/3) = 2.71 mₑ.

With four different tenths of the k-points left out of the fit, though never the two at the edges, the conductivity mass is 0.7731, 0.7727, 0.7725 and 0.7773. Its largest change, 0.0044 mₑ, is taken as the error from the sampling. BoltzTraP2's four fits and sums, for both carriers, took 35 s on 4 CPUs (Intel Xeon).

Hotter carriers reach further from the edge, where a band is no longer a parabola and other valleys begin:

| Carriers | T (K) | Lightest | Middle | Heaviest | Conductivity mass | Density-of-states mass |
| --- | --- | --- | --- | --- | --- | --- |
| holes | 300 | 1.47 | 1.91 | over 30 | 2.43 | 2.27 |
| holes | 600 | 2.25 | 2.67 | over 30 | 3.56 | 2.39 |
| holes | 900 | 3.18 | 3.63 | over 30 | 4.93 | 2.55 |
| electrons | 300 | 0.361 | 0.904 | over 30 | 0.773 | 2.71 |
| electrons | 600 | 0.465 | 1.18 | over 30 | 0.997 | 2.62 |
| electrons | 900 | 0.574 | 1.46 | over 30 | 1.23 | 2.68 |

### The undoped crystal

A band holds carriers as N = 2(m kT/2πħ²)^(3/2) levels at its edge would, with m the density-of-states mass above. Heat then excites nᵢ = √(N_c N_v) exp(−E_g/2kT) of each kind. The gap is 1.708 + 0.699 = 2.407 eV, with the correction from the dielectric-dependent hybrid of r²SCAN, and is kept at its value for atoms at rest. Hybrids differ in how much exact exchange they mix in, and so in the gap. In the calculation of this polymorph's optics, HSE06 widens it by 2.256 − 1.736 = 0.520 eV. That would multiply nᵢ at 300 K by exp((0.699 − 0.520) eV/2kT), which is about 32, and shows how uncertain nᵢ is.

| T (K) | N_c (per cm³) | N_v (per cm³) | E_g/2kT | nᵢ (per cm³) | Fermi level above the valence top (eV) |
| --- | --- | --- | --- | --- | --- |
| 300 | 1.12×10²⁰ | 8.59×10¹⁹ | 46.56 | 0.593 | 1.200 |
| 600 | 3.02×10²⁰ | 2.63×10²⁰ | 23.28 | 2.19×10¹⁰ | 1.200 |
| 900 | 5.71×10²⁰ | 5.32×10²⁰ | 15.52 | 1.00×10¹⁴ | 1.201 |

### The Hall effect

With one kind of carrier alone, a Hall measurement gives n/r in place of the carriers' density n. With one time between collisions, the factor r is 1 for a single parabolic band, and departs from it where bands are warped or where light and heavy carriers conduct together. The sums were taken on a mesh of 99×55×27. For each carrier, S is the sum of v²(−∂f/∂E) along an axis, in 1/mₑ, and A is that of the slopes times the band's curvature in the plane of two axes, in 1/mₑ². For a field along axis 3, r₃ = A₁₂/(S₁S₂), and likewise for the others. None is given where the carriers would have to move along an axis with a mass over 3, since they would hop. A time that changes with energy would raise r. The fit and these sums took 4 s on 16 CPUs (AMD EPYC).

For holes, axes 1, 2 and 3 lie along [−1 −2 0], (−0.97, 0.24, −0.01) and [1 1 2].

| T (K) | Per cm³ | S₁ | S₂ | S₃ | A₂₃ | A₁₃ | A₁₂ | r₃ |
| --- | --- | --- | --- | --- | --- | --- | --- | --- |
| 300 | 10¹⁷ | 0.6797 | 0.5244 | 0.03027 | 0.01577 | −6.065×10⁻⁴ | 0.3658 | 1.03 |
| 300 | 10¹⁹ | 0.6750 | 0.5221 | 0.02989 | 0.01548 | −0.001390 | 0.3620 | 1.03 |
| 300 | 10²⁰ | 0.6298 | 0.4999 | 0.02816 | 0.01381 | −0.006939 | 0.3259 | 1.04 |
| 600 | 10¹⁷ | 0.4423 | 0.3771 | 0.02438 | 0.01077 | −0.008188 | 0.2043 | 1.23 |
| 600 | 10¹⁹ | 0.4394 | 0.3753 | 0.02431 | 0.01071 | −0.008279 | 0.2024 | 1.23 |
| 600 | 10²⁰ | 0.4140 | 0.3593 | 0.02371 | 0.01021 | −0.008919 | 0.1853 | 1.25 |
| 900 | 10¹⁷ | 0.3104 | 0.2798 | 0.01798 | 0.007379 | −0.006678 | 0.1423 | 1.64 |
| 900 | 10¹⁹ | 0.3091 | 0.2789 | 0.01793 | 0.007348 | −0.006677 | 0.1416 | 1.65 |
| 900 | 10²⁰ | 0.2972 | 0.2704 | 0.01744 | 0.007068 | −0.006632 | 0.1353 | 1.69 |

For electrons, axes 1, 2 and 3 lie along [−1 0 0], [0 1 0] and [−1 −1 −2].

| T (K) | Per cm³ | S₁ | S₂ | S₃ | A₂₃ | A₁₃ | A₁₂ | r₃ |
| --- | --- | --- | --- | --- | --- | --- | --- | --- |
| 300 | 10¹⁷ | 2.771 | 1.107 | 0.003980 | −2.853×10⁻⁴ | 0.009788 | 3.221 | 1.05 |
| 300 | 10¹⁹ | 2.753 | 1.105 | 0.003972 | −3.154×10⁻⁴ | 0.009622 | 3.202 | 1.05 |
| 300 | 10²⁰ | 2.594 | 1.071 | 0.003986 | −4.433×10⁻⁴ | 0.008379 | 2.999 | 1.08 |
| 600 | 10¹⁷ | 2.153 | 0.8509 | 0.006764 | 1.072×10⁻⁴ | 0.002361 | 2.140 | 1.17 |
| 600 | 10¹⁹ | 2.145 | 0.8478 | 0.006798 | 1.121×10⁻⁴ | 0.002270 | 2.127 | 1.17 |
| 600 | 10²⁰ | 2.080 | 0.8195 | 0.007124 | 1.623×10⁻⁴ | 0.001462 | 2.010 | 1.18 |
| 900 | 10¹⁷ | 1.742 | 0.6841 | 0.01016 | −0.001047 | −0.003727 | 1.506 | 1.26 |
| 900 | 10¹⁹ | 1.738 | 0.6824 | 0.01019 | −0.001054 | −0.003785 | 1.499 | 1.26 |
| 900 | 10²⁰ | 1.703 | 0.6675 | 0.01048 | −0.001120 | −0.004303 | 1.441 | 1.27 |

### Limits

A mass's error bar is its largest change when a tenth of the k-points is left out of the fit. That covers the sampling alone, and not the functional or the model. Along [1 1 2] the holes' mass is over 3, so their motion that way would be by hopping, and band transport's values along it aren't to be believed. Along [1 1 2] the electrons' mass is over 3, so their motion that way would be by hopping, and band transport's values along it aren't to be believed. Two of the electrons' bands meet within 0.1 eV of the edge. The series rounds such a crossing, which can move the mass by more than its error bar. Spin–orbit coupling is left out of S8, though heavy elements make up much of a band edge in the run that relaxed the cell, so that side's mass is uncertain. No Boltzmann mobility is given. It would need the static permittivity and the elastic constants of this cell from DFT. Whether the crystal can be doped is a question for its defects.

## Thermoelectric transport in SbWS4F (S8)

The bands are VASP's, in r²SCAN, with a Hubbard U where the polymorph has one.

The values are those of state S8, which stands for the polymorph. The bands, and any rates of scattering, are those of the calculation of the carriers.

### From the bands alone

The Seebeck coefficient S is the mean entropy that a carrier takes with it, over its charge. It depends on how the time between collisions changes with energy, and not on its size, so with few carriers, all of one kind, the bands nearly settle it. Rigid bands are filled to each doping. Two simple models show how much it hangs on the scattering: one time for all carriers, and a rate in proportion to the density of states, as sound waves give. σ/τ is the conductivity for each second of that one time. A mean S is tr(σS)/tr σ, in which each direction counts by its conductivity, so off-diagonal terms can put it outside the three entries shown. The second model's rate can turn the sign of S, which is that model's doing and no prediction. Where heat excites about as many carriers as the doping gives, electrons and holes cancel in S, which then hangs on the gap and on the ratio of their times.

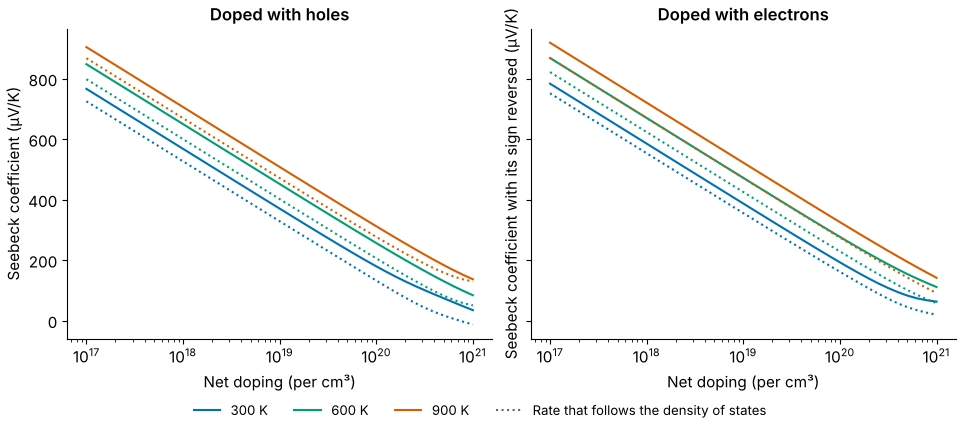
The Seebeck coefficient of SbWS4F (S8) from its bands alone, for grains side by side. Solid lines give every carrier the same time between collisions, and dotted ones a rate of scattering in proportion to the density of states.

With holes, BoltzTraP2's sums give the following, with S in μV/K:

| T (K) | Net doping per cm³ | Fermi level into the band (eV) | S xx | S yy | S zz | Mean S | Mean S in the second model | σ/τ (S/(m s)) |
| --- | --- | --- | --- | --- | --- | --- | --- | --- |
| 300 | 10¹⁷ | −0.175 | +773 | +761 | +775 | +766 | +725 | 1.16×10¹⁵ |
| 300 | 3×10¹⁷ | −0.146 | +678 | +666 | +681 | +672 | +630 | 3.48×10¹⁵ |
| 300 | 10¹⁸ | −0.115 | +574 | +563 | +577 | +568 | +527 | 1.16×10¹⁶ |
| 300 | 3×10¹⁸ | −0.086 | +480 | +468 | +483 | +474 | +432 | 3.47×10¹⁶ |
| 300 | 10¹⁹ | −0.054 | +377 | +365 | +382 | +370 | +329 | 1.15×10¹⁷ |
| 300 | 3×10¹⁹ | −0.024 | +283 | +271 | +293 | +277 | +234 | 3.41×10¹⁷ |
| 300 | 10²⁰ | +0.016 | +186 | +172 | +207 | +179 | +132 | 1.09×10¹⁸ |
| 300 | 3×10²⁰ | +0.065 | +112 | +94 | +140 | +104 | +46 | 2.84×10¹⁸ |
| 300 | 10²¹ | +0.142 | +41 | +26 | +49 | +34 | −13 | 6.05×10¹⁸ |
| 600 | 10¹⁷ | −0.407 | +855 | +840 | +866 | +848 | +798 | 7.92×10¹⁴ |
| 600 | 3×10¹⁷ | −0.350 | +761 | +746 | +772 | +753 | +704 | 2.38×10¹⁵ |
| 600 | 10¹⁸ | −0.288 | +657 | +642 | +668 | +650 | +600 | 7.92×10¹⁵ |
| 600 | 3×10¹⁸ | −0.231 | +563 | +547 | +573 | +555 | +505 | 2.37×10¹⁶ |
| 600 | 10¹⁹ | −0.168 | +459 | +444 | +470 | +452 | +402 | 7.88×10¹⁶ |
| 600 | 3×10¹⁹ | −0.110 | +365 | +350 | +376 | +358 | +308 | 2.34×10¹⁷ |
| 600 | 10²⁰ | −0.044 | +264 | +249 | +274 | +256 | +206 | 7.48×10¹⁷ |
| 600 | 3×10²⁰ | +0.024 | +175 | +161 | +181 | +168 | +118 | 2.01×10¹⁸ |
| 600 | 10²¹ | +0.119 | +87 | +81 | +73 | +84 | +50 | 4.76×10¹⁸ |
| 900 | 10¹⁷ | −0.665 | +909 | +901 | +893 | +904 | +868 | 5.71×10¹⁴ |
| 900 | 3×10¹⁷ | −0.580 | +815 | +806 | +798 | +810 | +773 | 1.71×10¹⁵ |
| 900 | 10¹⁸ | −0.487 | +711 | +703 | +694 | +706 | +669 | 5.71×10¹⁵ |
| 900 | 3×10¹⁸ | −0.401 | +617 | +608 | +600 | +612 | +575 | 1.71×10¹⁶ |
| 900 | 10¹⁹ | −0.308 | +513 | +504 | +496 | +508 | +471 | 5.69×10¹⁶ |
| 900 | 3×10¹⁹ | −0.222 | +419 | +410 | +401 | +414 | +377 | 1.69×10¹⁷ |
| 900 | 10²⁰ | −0.125 | +317 | +309 | +297 | +312 | +277 | 5.50×10¹⁷ |
| 900 | 3×10²⁰ | −0.032 | +226 | +220 | +201 | +222 | +192 | 1.53×10¹⁸ |
| 900 | 10²¹ | +0.089 | +138 | +139 | +90 | +137 | +129 | 4.09×10¹⁸ |

With four different tenths of the k-points left out of the fit, the mean S at 300 K and 10¹⁹ holes per cm³ is +369.9, +370.0, +370.2 and +369.7.

With electrons, BoltzTraP2's sums give the following, with S in μV/K:

| T (K) | Net doping per cm³ | Fermi level into the band (eV) | S xx | S yy | S zz | Mean S | Mean S in the second model | σ/τ (S/(m s)) |
| --- | --- | --- | --- | --- | --- | --- | --- | --- |
| 300 | 10¹⁷ | −0.182 | −782 | −787 | −826 | −783 | −752 | 3.65×10¹⁵ |
| 300 | 3×10¹⁷ | −0.153 | −687 | −692 | −733 | −689 | −657 | 1.09×10¹⁶ |
| 300 | 10¹⁸ | −0.122 | −584 | −589 | −630 | −585 | −553 | 3.64×10¹⁶ |
| 300 | 3×10¹⁸ | −0.093 | −489 | −494 | −536 | −491 | −459 | 1.09×10¹⁷ |
| 300 | 10¹⁹ | −0.062 | −386 | −390 | −434 | −387 | −355 | 3.63×10¹⁷ |
| 300 | 3×10¹⁹ | −0.031 | −292 | −295 | −343 | −293 | −262 | 1.08×10¹⁸ |
| 300 | 10²⁰ | +0.006 | −193 | −191 | −252 | −193 | −161 | 3.44×10¹⁸ |
| 300 | 3×10²⁰ | +0.053 | −114 | −103 | −192 | −111 | −76 | 9.19×10¹⁸ |
| 300 | 10²¹ | +0.139 | −62 | −63 | −152 | −63 | −19 | 2.32×10¹⁹ |
| 600 | 10¹⁷ | −0.414 | −869 | −865 | −1003 | −868 | −822 | 2.83×10¹⁵ |
| 600 | 3×10¹⁷ | −0.357 | −774 | −771 | −909 | −774 | −727 | 8.48×10¹⁵ |
| 600 | 10¹⁸ | −0.295 | −671 | −667 | −805 | −670 | −623 | 2.83×10¹⁶ |
| 600 | 3×10¹⁸ | −0.238 | −576 | −573 | −711 | −575 | −529 | 8.47×10¹⁶ |
| 600 | 10¹⁹ | −0.175 | −473 | −469 | −608 | −472 | −425 | 2.82×10¹⁷ |
| 600 | 3×10¹⁹ | −0.117 | −379 | −375 | −514 | −378 | −331 | 8.39×10¹⁷ |
| 600 | 10²⁰ | −0.051 | −278 | −274 | −412 | −277 | −229 | 2.73×10¹⁸ |
| 600 | 3×10²⁰ | +0.018 | −191 | −187 | −322 | −190 | −139 | 7.67×10¹⁸ |
| 600 | 10²¹ | +0.119 | −110 | −113 | −218 | −111 | −57 | 2.15×10¹⁹ |
| 900 | 10¹⁷ | −0.671 | −918 | −919 | −1039 | −919 | −868 | 2.29×10¹⁵ |
| 900 | 3×10¹⁷ | −0.586 | −823 | −825 | −944 | −824 | −774 | 6.87×10¹⁵ |
| 900 | 10¹⁸ | −0.492 | −720 | −721 | −841 | −721 | −670 | 2.29×10¹⁶ |
| 900 | 3×10¹⁸ | −0.407 | −625 | −626 | −746 | −626 | −575 | 6.86×10¹⁶ |
| 900 | 10¹⁹ | −0.313 | −521 | −523 | −642 | −522 | −472 | 2.28×10¹⁷ |
| 900 | 3×10¹⁹ | −0.227 | −427 | −428 | −548 | −428 | −377 | 6.82×10¹⁷ |
| 900 | 10²⁰ | −0.130 | −325 | −326 | −443 | −326 | −274 | 2.24×10¹⁸ |
| 900 | 3×10²⁰ | −0.036 | −233 | −236 | −347 | −235 | −183 | 6.42×10¹⁸ |
| 900 | 10²¹ | +0.087 | −139 | −146 | −235 | −141 | −91 | 1.87×10¹⁹ |

With four different tenths of the k-points left out of the fit, the mean S at 300 K and 10¹⁹ electrons per cm³ is −386.8, −386.8, −386.8 and −386.8.

### Limits

The error bar on a Seebeck coefficient from the bands alone is its largest change when a tenth of the k-points is left out of the fit. That covers the sampling alone, and not the functional or the model. Along [1 1 2] the holes' mass is over 3, so their motion that way would be by hopping, and band transport's values along it aren't to be believed. Along [1 1 2] the electrons' mass is over 3, so their motion that way would be by hopping, and band transport's values along it aren't to be believed. Two of the electrons' bands meet within 0.1 eV of the edge. The series rounds such a crossing, which can move the mass by more than its error bar. Spin–orbit coupling is left out of S8, though heavy elements make up much of a band edge in the run that relaxed the cell, so that side's mass is uncertain. No power factor is given. It would need the static permittivity and the elastic constants of this cell from DFT. The bands are taken as rigid, and as they are at 0 K. Whether the crystal can be doped so far, or survives these temperatures, isn't decided here.

